# Simulated properties of KRbNb3TlO9, polymorph S1518

The nominal charges in KRbNb3TlO9 are K +1, Rb +1, Nb +5, Tl +1 and O -2. A structure search gave the polymorphs and their orderings their names. “The learned potential” is the interatomic potential of that search. Our DFT code, like VASP, is a plane-wave DFT code. These logs supplement a report on the compound, whose other calculations supply the inputs that aren't derived here.

S1518, an ordered state, as relaxed in r²SCAN+rVV10 with no U, in fractional coordinates:
Cm; a 11.628, b 7.952, c 9.136, α 90.0, β 108.4, γ 90.0
K 2a 0.334 0.000 0.827
K 2a 0.167 0.000 0.161
Rb 2a 0.830 0.000 0.827
Rb 2a 0.996 0.000 0.494
Nb 4b 0.425 0.249 0.160
Nb 4b 0.591 0.749 0.829
Nb 4b 0.258 0.752 0.495
Tl 2a 0.669 0.000 0.162
Tl 2a 0.503 0.000 0.495
O 4b 0.570 0.254 0.321
O 4b 0.321 0.752 0.330
O 2a 0.904 0.000 0.159
O 2a 0.738 0.000 0.495
O 4b 0.737 0.745 0.990
O 4b 0.488 0.251 0.996
O 2a 0.571 0.000 0.829
O 2a 0.401 0.000 0.157
O 4b 0.403 0.752 0.658
O 4b 0.657 0.747 0.667
O 2a 0.236 0.000 0.494
O 2a 0.070 0.000 0.829
K has 12 O at 2.74–3.07 Å; Rb has 12 O at 2.78–3.01 Å; Nb has 6 O at 1.86–2.26 Å; Tl has 12 O at 2.74–3.11 Å.
By those neighbours, the K polyhedra share corners and faces with one another and form a three-dimensional network; the Rb polyhedra share corners and faces with one another and form a three-dimensional network; the Nb polyhedra share corners with one another and form a three-dimensional network; the Tl polyhedra share corners and faces with one another and form a three-dimensional network. All the bonds between cations and anions together form a three-dimensional network.

A calculation below may use another cell or other axes, or relax the structure again.

## Charges and bonding of KRbNb3TlO9 in polymorph S1518

It is one ordered structure, in space group Cm.

Bader's analysis divides space at the surfaces across which the electron density has no gradient, so that each nucleus has a basin. The basins were found in the density of all electrons, rebuilt from the projector-augmented waves, with the weights of Yu and Trinkle in critic2. The smooth valence density was then added up in them, since a grid can't resolve the cusps at the nuclei.

The cell has 30 atoms, and these vectors in Å, which fix the axes x, y and z and all fractional coordinates: a₁ = (5.7912, -3.9761, -0.5171); a₂ = (5.7912, 3.9761, -0.5171); a₃ = (-2.0984, 0.0000, 8.8921). The density is that of r²SCAN+rVV10 in VASP at 600 eV, on a 4×4×3 mesh of k-points, and is tabulated on a grid of 108×108×144 points.

```
       N       E                     dE             d eps       ncg     rms          rms(c)
DAV:   1    -0.498070014977E+03   -0.49807E+03   -0.37772E+01  8488   0.293E+01    0.546E+01
DAV:   2    -0.491751801713E+03    0.63182E+01   -0.26550E+01  8936   0.306E+01    0.272E+01
DAV:   3    -0.491780717972E+03   -0.28916E-01   -0.25487E+00  8950   0.996E+00    0.200E+01
DAV:   4    -0.491831192650E+03   -0.50475E-01   -0.48601E-01  9720   0.388E+00    0.620E+00
DAV:   5    -0.491779848428E+03    0.51344E-01   -0.20392E-01  9786   0.251E+00    0.157E+00
DAV:   6    -0.491779324207E+03    0.52422E-03   -0.21406E-02  9760   0.101E+00    0.610E-01
DAV:   7    -0.491779440426E+03   -0.11622E-03   -0.55448E-03 10332   0.448E-01    0.559E-01
DAV:   8    -0.491779505568E+03   -0.65142E-04   -0.10580E-03 10304   0.186E-01    0.258E-01
DAV:   9    -0.491779504449E+03    0.11192E-05   -0.28567E-04 10204   0.892E-02    0.251E-01
DAV:  10    -0.491779506363E+03   -0.19139E-05   -0.70744E-05  7128   0.520E-02
   1 F= -.49177951E+03 E0= -.49177951E+03  d E =-.378574E-33
```

This is critic2's table, with the atoms in order of atomic number. Volumes are in bohr³, each of 0.14818 Å³. The last column has the valence electrons in each basin, and the columns cp, ncp and mult, which label the sites, aren't used. Nor are Pop and Lap, the sums of the whole density and its Laplacian, which the cusps spoil.

```
* Integrated atomic properties
# Integrable properties 1 to 4
# Id   cp   ncp   Name  Z   mult     Volume            Pop             Lap          electrons
  1    1    1      O    8   --   8.58085100E+01  9.23092078E+00 -1.98146486E+00  7.18584566E+00
  2    2    1      O    8   --   8.58085100E+01  9.23092078E+00 -1.98146486E+00  7.18584566E+00
  3    3    2      O    8   --   8.59245298E+01  9.16708134E+00 -6.61018266E-01  7.19244403E+00
  4    4    2      O    8   --   8.59245298E+01  9.16708134E+00 -6.61018266E-01  7.19244403E+00
  5    5    3      O    8   --   8.60816406E+01  9.21118800E+00 -3.52909608E+00  7.23438157E+00
  6    6    4      O    8   --   8.41013858E+01  9.21011808E+00 -1.08245915E+00  7.23536083E+00
  7    7    5      O    8   --   8.72715274E+01  9.18044301E+00  6.03245184E-01  7.18838843E+00
  8    8    5      O    8   --   8.72715274E+01  9.18044301E+00  6.03245184E-01  7.18838843E+00
  9    9    6      O    8   --   8.81394284E+01  9.16620342E+00 -2.01266240E+00  7.19419591E+00
  10   10   6      O    8   --   8.81394284E+01  9.16620342E+00 -2.01266240E+00  7.19419591E+00
  11   11   7      O    8   --   8.55589570E+01  9.20229921E+00 -1.98325144E+00  7.23031548E+00
  12   12   8      O    8   --   8.64538956E+01  9.19070338E+00  6.32967517E+00  7.22286675E+00
  13   13   9      O    8   --   8.66188827E+01  9.16885696E+00 -6.82878077E-01  7.18524062E+00
  14   14   9      O    8   --   8.66188827E+01  9.16885696E+00 -6.82878077E-01  7.18524062E+00
  15   15   10     O    8   --   8.70247140E+01  9.19606656E+00  1.62394839E+00  7.19919516E+00
  16   16   10     O    8   --   8.70247140E+01  9.19606656E+00  1.62394839E+00  7.19919516E+00
  17   17   11     O    8   --   8.70201754E+01  9.19663988E+00  5.62696246E-01  7.22197754E+00
  18   18   12     O    8   --   8.81197025E+01  9.19328601E+00 -9.38243403E-01  7.22900298E+00
  19   19   13     K    19  --   1.07692847E+02  2.02330299E+01 -4.10648075E+00  8.15996475E+00
  20   20   14     K    19  --   1.07616755E+02  1.94493852E+01 -7.61124277E+00  8.15960289E+00
  21   21   15     Rb   37  --   1.28564888E+02  3.47502164E+01 -7.57061026E-01  8.17165535E+00
  22   22   16     Rb   37  --   1.28992318E+02  3.47344325E+01  5.24315727E-01  8.17070793E+00
  23   23   17     Nb   41  --   6.37401624E+01  4.15423090E+01 -3.30380673E-01  1.01984950E+01
  24   24   17     Nb   41  --   6.37401624E+01  4.15423090E+01 -3.30380673E-01  1.01984950E+01
  25   25   18     Nb   41  --   6.37095297E+01  3.67739449E+01  1.20840648E+00  1.01982399E+01
  26   26   18     Nb   41  --   6.37095297E+01  3.67739449E+01  1.20840648E+00  1.01982399E+01
  27   27   19     Nb   41  --   6.37457999E+01  3.70805382E+01 -1.36706239E+00  1.02020832E+01
  28   28   19     Nb   41  --   6.37457999E+01  3.70805382E+01 -1.36706239E+00  1.02020832E+01
  29   29   20     Tl   81  --   1.45225068E+02  7.89638617E+01  1.43335739E+01  1.42378109E+01
  30   30   21     Tl   81  --   1.45850495E+02  7.71486332E+01  5.45730681E+00  1.42380956E+01
------------------------------------------------------------------------------------------------
  Sum                            2.70524430E+03  6.61496522E+02  5.54134516E-12  2.51999998E+02
```

critic2 took 4.3 s, reading the grids included, with 16 threads (AMD EPYC).

The basins hold 252.000 of the cell's 252 valence electrons, and fill 400.88 of its 400.88 Å³. An atom's charge is the valence count that the calculation gives it, less the electrons N in its basin. Its radius is that of a sphere of the basin's volume.

| Site | Atoms | Fractional position | Valence | N | Charge (e) | Volume (Å³) | Radius (Å) |
| --- | --- | --- | --- | --- | --- | --- | --- |
| K1 | 1 | 0.334 0.334 0.827 | 9 | 8.160 | +0.840 | 15.96 | 1.56 |
| K2 | 1 | 0.167 0.167 0.161 | 9 | 8.160 | +0.840 | 15.95 | 1.56 |
| Rb1 | 1 | 0.830 0.830 0.827 | 9 | 8.172 | +0.828 | 19.05 | 1.66 |
| Rb2 | 1 | 0.996 0.996 0.494 | 9 | 8.171 | +0.829 | 19.11 | 1.66 |
| Nb1 | 2 | 0.176 0.674 0.160 | 13 | 10.198 | +2.802 | 9.45 | 1.31 |
| Nb2 | 2 | 0.842 0.340 0.829 | 13 | 10.198 | +2.802 | 9.44 | 1.31 |
| Nb3 | 2 | 0.506 0.010 0.495 | 13 | 10.202 | +2.798 | 9.45 | 1.31 |
| Tl1 | 1 | 0.669 0.669 0.162 | 15 | 14.238 | +0.762 | 21.52 | 1.73 |
| Tl2 | 1 | 0.503 0.503 0.495 | 15 | 14.238 | +0.762 | 21.61 | 1.73 |
| O1 | 2 | 0.316 0.824 0.321 | 6 | 7.186 | -1.186 | 12.72 | 1.45 |
| O2 | 2 | 0.569 0.073 0.330 | 6 | 7.192 | -1.192 | 12.73 | 1.45 |
| O3 | 1 | 0.903 0.903 0.159 | 6 | 7.234 | -1.234 | 12.76 | 1.45 |
| O4 | 1 | 0.738 0.738 0.495 | 6 | 7.235 | -1.235 | 12.46 | 1.44 |
| O5 | 2 | 0.992 0.482 0.990 | 6 | 7.188 | -1.188 | 12.93 | 1.46 |
| O6 | 2 | 0.237 0.739 0.996 | 6 | 7.194 | -1.194 | 13.06 | 1.46 |
| O7 | 1 | 0.571 0.571 0.829 | 6 | 7.230 | -1.230 | 12.68 | 1.45 |
| O8 | 1 | 0.401 0.401 0.157 | 6 | 7.223 | -1.223 | 12.81 | 1.45 |
| O9 | 2 | 0.651 0.154 0.658 | 6 | 7.185 | -1.185 | 12.84 | 1.45 |
| O10 | 2 | 0.910 0.404 0.667 | 6 | 7.199 | -1.199 | 12.90 | 1.45 |
| O11 | 1 | 0.236 0.236 0.494 | 6 | 7.222 | -1.222 | 12.90 | 1.45 |
| O12 | 1 | 0.070 0.070 0.829 | 6 | 7.229 | -1.229 | 13.06 | 1.46 |

For an error bar the charges were found again in r²SCAN with lighter settings: 500 eV, a 2×2×2 mesh, a grid of 90×90×108 points and no rVV10.

```
* Integrated atomic properties
# Integrable properties 1 to 4
# Id   cp   ncp   Name  Z   mult     Volume            Pop             Lap          electrons
  1    1    1      O    8   --   8.56854465E+01  9.13375431E+00  3.37503181E-01  7.18347555E+00
  2    2    1      O    8   --   8.56854465E+01  9.13375431E+00  3.37503181E-01  7.18347555E+00
  3    3    2      O    8   --   8.56260189E+01  9.14152731E+00  8.09408554E-01  7.18839289E+00
  4    4    2      O    8   --   8.56260189E+01  9.14152731E+00  8.09408554E-01  7.18839289E+00
  5    5    3      O    8   --   8.62334536E+01  9.21846311E+00  1.47088866E-01  7.23419377E+00
  6    6    4      O    8   --   8.41337268E+01  9.14712211E+00 -1.23611419E-01  7.23419077E+00
  7    7    5      O    8   --   8.71771961E+01  9.16598394E+00 -7.03237183E-01  7.18609983E+00
  8    8    5      O    8   --   8.71771961E+01  9.16598394E+00 -7.03237183E-01  7.18609983E+00
  9    9    6      O    8   --   8.77919309E+01  9.10974069E+00  1.01844104E+00  7.18988616E+00
  10   10   6      O    8   --   8.77919309E+01  9.10974069E+00  1.01844104E+00  7.18988616E+00
  11   11   7      O    8   --   8.55558652E+01  9.14382466E+00 -1.19261201E+00  7.22860473E+00
  12   12   8      O    8   --   8.65296985E+01  9.40251444E+00 -2.85446738E+00  7.22193580E+00
  13   13   9      O    8   --   8.64905672E+01  9.18994934E+00 -6.05775271E-01  7.18270334E+00
  14   14   9      O    8   --   8.64905672E+01  9.18994934E+00 -6.05775271E-01  7.18270334E+00
  15   15   10     O    8   --   8.67483892E+01  9.26865524E+00 -3.23345397E-01  7.19555864E+00
  16   16   10     O    8   --   8.67483892E+01  9.26865524E+00 -3.23345397E-01  7.19555864E+00
  17   17   11     O    8   --   8.71414483E+01  9.19554870E+00  7.33108247E-01  7.22124218E+00
  18   18   12     O    8   --   8.82266651E+01  9.15049245E+00  1.41027737E+00  7.22855551E+00
  19   19   13     K    19  --   1.07652611E+02  1.83166897E+01  1.39215565E+00  8.15889443E+00
  20   20   14     K    19  --   1.07635052E+02  1.78864231E+01 -8.96275348E-02  8.15870431E+00
  21   21   15     Rb   37  --   1.28721151E+02  3.45285672E+01 -1.76808948E+00  8.17256778E+00
  22   22   16     Rb   37  --   1.29139255E+02  3.45189969E+01 -2.95158934E+00  8.17147612E+00
  23   23   17     Nb   41  --   6.39773515E+01  3.65935722E+01 -5.96418692E-01  1.02057574E+01
  24   24   17     Nb   41  --   6.39773515E+01  3.65935722E+01 -5.96418692E-01  1.02057574E+01
  25   25   18     Nb   41  --   6.39550944E+01  3.64485205E+01  7.06358577E-01  1.02053912E+01
  26   26   18     Nb   41  --   6.39550944E+01  3.64485205E+01  7.06358577E-01  1.02053912E+01
  27   27   19     Nb   41  --   6.39799956E+01  3.64638858E+01  1.68831076E-02  1.02092336E+01
  28   28   19     Nb   41  --   6.39799956E+01  3.64638858E+01  1.68831076E-02  1.02092336E+01
  29   29   20     Tl   81  --   1.45388781E+02  7.46708651E+01  1.61476233E+00  1.42382404E+01
  30   30   21     Tl   81  --   1.46022610E+02  7.51515375E+01  2.36296889E+00  1.42383941E+01
------------------------------------------------------------------------------------------------
  Sum                            2.70524430E+03  6.39362224E+02  8.36219982E-13  2.51999997E+02
```

critic2 took 1.7 s, reading the grids included, with 16 threads (Intel(R) Xeon(R) Processor).

Then they were found with those settings in the hybrid HSE06.

```
       N       E                     dE             d eps       ncg     rms          rms(c)
DAV:   1    -0.295083658130E+03   -0.29508E+03   -0.72014E+00  2510   0.119E+01    0.321E+01
DAV:   2    -0.295130601048E+03   -0.46943E-01   -0.36170E-01  3170   0.345E+00    0.241E+01
DAV:   3    -0.295111146768E+03    0.19454E-01   -0.52838E-02  3250   0.118E+00    0.170E+01
DAV:   4    -0.295109250142E+03    0.18966E-02   -0.18627E-02  3250   0.644E-01    0.116E+01
DAV:   5    -0.295109626677E+03   -0.37653E-03   -0.55185E-03  2420   0.409E-01    0.820E+00
DAV:   6    -0.295110349624E+03   -0.72295E-03   -0.33730E-03  1970   0.306E-01    0.582E+00
DAV:   7    -0.295111179365E+03   -0.82974E-03   -0.22400E-03  1740   0.231E-01    0.410E+00
DAV:   8    -0.295111773979E+03   -0.59461E-03   -0.72497E-04  1240   0.197E-01    0.301E+00
DAV:   9    -0.295112158208E+03   -0.38423E-03   -0.65796E-04  1070   0.188E-01    0.222E+00
DAV:  10    -0.295112456691E+03   -0.29848E-03   -0.10071E-03  1130   0.185E-01    0.142E+00
DAV:  11    -0.295112668142E+03   -0.21145E-03   -0.51402E-04  1070   0.150E-01    0.997E-01
DAV:  12    -0.295112805239E+03   -0.13710E-03   -0.32016E-04  1050   0.136E-01    0.725E-01
DAV:  13    -0.295112894791E+03   -0.89552E-04   -0.25431E-04  1050   0.121E-01    0.520E-01
DAV:  14    -0.295112954227E+03   -0.59436E-04   -0.19739E-04  1050   0.109E-01
   1 F= -.29511295E+03 E0= -.29511295E+03  d E =-.510996E-12
```

```
* Integrated atomic properties
# Integrable properties 1 to 4
# Id   cp   ncp   Name  Z   mult     Volume            Pop             Lap          electrons
  1    1    1      O    8   --   8.60711001E+01  9.15950577E+00  3.50304168E-01  7.20868646E+00
  2    2    1      O    8   --   8.60710932E+01  9.15950577E+00  3.50306046E-01  7.20868655E+00
  3    3    2      O    8   --   8.60257944E+01  9.16757378E+00  8.43214372E-01  7.21391196E+00
  4    4    2      O    8   --   8.60257820E+01  9.16757357E+00  8.43213601E-01  7.21391190E+00
  5    5    3      O    8   --   8.65867642E+01  9.24525554E+00  4.33562262E-01  7.26089777E+00
  6    6    4      O    8   --   8.45711550E+01  9.17573103E+00  1.16630507E-01  7.26267041E+00
  7    7    5      O    8   --   8.74784011E+01  9.18997589E+00 -7.25409293E-01  7.20934582E+00
  8    8    5      O    8   --   8.74783986E+01  9.18997578E+00 -7.25408598E-01  7.20934583E+00
  9    9    6      O    8   --   8.81141979E+01  9.13390518E+00  1.11544514E+00  7.21377542E+00
  10   10   6      O    8   --   8.81141906E+01  9.13390521E+00  1.11544493E+00  7.21377535E+00
  11   11   7      O    8   --   8.59769091E+01  9.17261118E+00 -1.20700076E+00  7.25694854E+00
  12   12   8      O    8   --   8.69328299E+01  9.43080242E+00 -2.71592647E+00  7.25018433E+00
  13   13   9      O    8   --   8.68066995E+01  9.21380543E+00 -5.80277086E-01  7.20626820E+00
  14   14   9      O    8   --   8.68066947E+01  9.21380515E+00 -5.80275213E-01  7.20626797E+00
  15   15   10     O    8   --   8.70790852E+01  9.29310412E+00 -3.55095995E-01  7.21935372E+00
  16   16   10     O    8   --   8.70790936E+01  9.29310430E+00 -3.55097872E-01  7.21935396E+00
  17   17   11     O    8   --   8.74775420E+01  9.22218171E+00  8.51574176E-01  7.24787874E+00
  18   18   12     O    8   --   8.84957025E+01  9.17581104E+00  1.43425924E+00  7.25349434E+00
  19   19   13     K    19  --   1.07484668E+02  1.83132831E+01  1.39371730E+00  8.15574428E+00
  20   20   14     K    19  --   1.07463430E+02  1.78829833E+01 -1.35126049E-01  8.15556275E+00
  21   21   15     Rb   37  --   1.28447049E+02  3.45260462E+01 -1.71691621E+00  8.17003076E+00
  22   22   16     Rb   37  --   1.28870109E+02  3.45165740E+01 -2.85682998E+00  8.16900348E+00
  23   23   17     Nb   41  --   6.34022933E+01  3.65271132E+01 -5.65507873E-01  1.01400220E+01
  24   24   17     Nb   41  --   6.34022912E+01  3.65271180E+01 -5.65503669E-01  1.01400220E+01
  25   25   18     Nb   41  --   6.33815923E+01  3.63816459E+01  7.08396259E-01  1.01396265E+01
  26   26   18     Nb   41  --   6.33815814E+01  3.63816471E+01  7.08399515E-01  1.01396261E+01
  27   27   19     Nb   41  --   6.34017786E+01  3.63971064E+01  1.23493251E-01  1.01432202E+01
  28   28   19     Nb   41  --   6.34017959E+01  3.63971023E+01  1.23496970E-01  1.01432212E+01
  29   29   20     Tl   81  --   1.44394503E+02  7.46464064E+01  9.57525842E-01  1.42146164E+01
  30   30   21     Tl   81  --   1.45021773E+02  7.51268517E+01  1.61539150E+00  1.42145440E+01
------------------------------------------------------------------------------------------------
  Sum                            2.70524430E+03  6.39362010E+02  3.51629836E-12  2.51999997E+02
```

The error bar is the root of the sum of the squares of the two changes in each element's mean. It covers the settings and the choice between these two functionals, and not the choice of how to divide space.

| Element | First run (e) | Lighter settings (e) | HSE06 (e) | ± |
| --- | --- | --- | --- | --- |
| Rb | +0.829 | +0.828 | +0.830 | 0.003 |
| K | +0.840 | +0.841 | +0.844 | 0.003 |
| Nb | +2.800 | +2.793 | +2.859 | 0.066 |
| Tl | +0.762 | +0.762 | +0.785 | 0.024 |
| O | -1.204 | -1.201 | -1.226 | 0.025 |

Hirshfeld's rule divides space otherwise. It shares the density at each point among the atoms in proportion to their free, neutral densities, and usually gives smaller charges. Here it was applied to the smooth valence density of the first run.

```
* Integrated atomic properties
# Integrable properties 1 to 4
# Id   cp   ncp   Name  Z   mult     Volume            Pop             Lap          electrons
  1    1    1      O    8   --   5.65388233E+01  8.41580096E+00 -2.35776430E+00  6.36925757E+00
  2    2    1      O    8   --   5.65388233E+01  8.41580096E+00 -2.35776430E+00  6.36925757E+00
  3    3    2      O    8   --   5.64227186E+01  8.34596974E+00 -2.35466516E+00  6.36989755E+00
  4    4    2      O    8   --   5.64227186E+01  8.34596974E+00 -2.35466516E+00  6.36989755E+00
  5    5    3      O    8   --   5.59429484E+01  8.36670288E+00 -2.42859653E+00  6.38891627E+00
  6    6    4      O    8   --   5.50733266E+01  8.36352022E+00 -2.43360747E+00  6.38753786E+00
  7    7    5      O    8   --   5.72056712E+01  8.36298974E+00 -2.35969487E+00  6.36980219E+00
  8    8    5      O    8   --   5.72056712E+01  8.36298974E+00 -2.35969487E+00  6.36980219E+00
  9    9    6      O    8   --   5.73704519E+01  8.34494092E+00 -2.35507859E+00  6.37187429E+00
  10   10   6      O    8   --   5.73704519E+01  8.34494092E+00 -2.35507859E+00  6.37187429E+00
  11   11   7      O    8   --   5.58790851E+01  8.35890990E+00 -2.41886542E+00  6.38597420E+00
  12   12   8      O    8   --   5.64533382E+01  8.35532777E+00 -2.39300850E+00  6.38664966E+00
  13   13   9      O    8   --   5.72261163E+01  8.35876415E+00 -2.34301116E+00  6.37401316E+00
  14   14   9      O    8   --   5.72261163E+01  8.35876415E+00 -2.34301116E+00  6.37401316E+00
  15   15   10     O    8   --   5.68707122E+01  8.37254174E+00 -2.36601001E+00  6.37448023E+00
  16   16   10     O    8   --   5.68707122E+01  8.37254174E+00 -2.36601001E+00  6.37448023E+00
  17   17   11     O    8   --   5.66995448E+01  8.36304261E+00 -2.39782338E+00  6.38762349E+00
  18   18   12     O    8   --   5.70162852E+01  8.35402050E+00 -2.41588174E+00  6.38915414E+00
  19   19   13     K    19  --   1.31108740E+02  2.08300209E+01  1.84153868E+00  8.74954033E+00
  20   20   14     K    19  --   1.31069050E+02  2.00526391E+01  1.87361665E+00  8.75469863E+00
  21   21   15     Rb   37  --   1.50708342E+02  3.53303425E+01  2.04008947E+00  8.75211618E+00
  22   22   16     Rb   37  --   1.50808850E+02  3.53207469E+01  2.05369676E+00  8.75571090E+00
  23   23   17     Nb   41  --   1.32708896E+02  4.34944753E+01  5.41722320E+00  1.21498567E+01
  24   24   17     Nb   41  --   1.32708896E+02  4.34944753E+01  5.41722320E+00  1.21498567E+01
  25   25   18     Nb   41  --   1.33280894E+02  3.87219301E+01  5.39676252E+00  1.21465606E+01
  26   26   18     Nb   41  --   1.33280894E+02  3.87219301E+01  5.39676252E+00  1.21465606E+01
  27   27   19     Nb   41  --   1.31974646E+02  3.90324280E+01  5.39840724E+00  1.21526017E+01
  28   28   19     Nb   41  --   1.31974646E+02  3.90324280E+01  5.39840724E+00  1.21526017E+01
  29   29   20     Tl   81  --   1.62430216E+02  7.93603146E+01  1.27278493E+00  1.46546311E+01
  30   30   21     Tl   81  --   1.62856711E+02  7.75412528E+01  1.25371879E+00  1.46507577E+01
------------------------------------------------------------------------------------------------
  Sum                            2.70524430E+03  6.61496522E+02  2.13393525E-10  2.51999998E+02
```

critic2 took 15.9 s, reading the grids included, with 16 threads (AMD EPYC).

| Element | Valence | Mean N | Hirshfeld charge (e) | Bader charge (e) |
| --- | --- | --- | --- | --- |
| Rb | 9 | 8.754 | +0.246 | +0.829 |
| K | 9 | 8.752 | +0.248 | +0.840 |
| Nb | 13 | 12.150 | +0.850 | +2.800 |
| Tl | 15 | 14.653 | +0.347 | +0.762 |
| O | 6 | 6.377 | -0.377 | -1.204 |

The nominal charges are oxidation states that were assumed with the composition, and not calculated, so they need not be this structure's. Against them the mean Bader charges are Rb +0.83 for +1 (83%), K +0.84 for +1 (84%), Nb +2.80 for +5 (56%), Tl +0.76 for +1 (76%) and O -1.20 for -2 (60%).

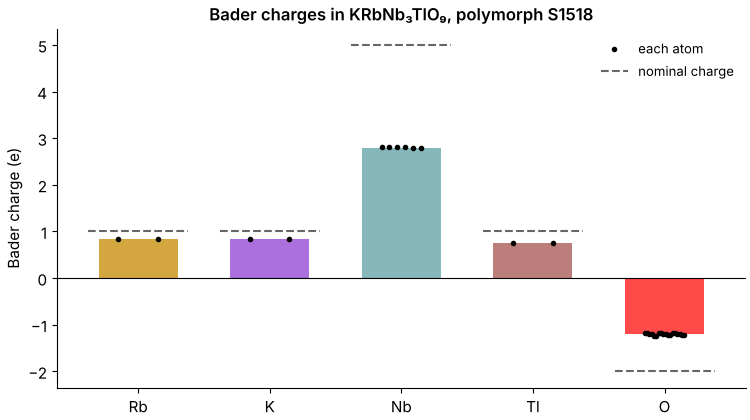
The Bader charge of each atom (dots) and each element's mean (bars), with the assumed nominal charges (dashed).

Neighbours are pairs with no third atom in the sphere that they span, and within 1.2 times either atom's nearest distance, with each distance scaled by the two covalent radii. A contact with under a fifth of the density of the densest one between the same elements is left out, as is one whose line dips twice. Along each pair's straight line the density of all electrons was interpolated, and its least value found. That lies close to the bond critical point of an unbent bond. It is low where closed shells touch, and higher where electrons are shared. Its place divides the distance into two radii.

| Pair | Distance (Å) | In the cell | Least density (e/Å³) | First radius (Å) | Second radius (Å) |
| --- | --- | --- | --- | --- | --- |
| Nb3–O9 | 1.862 | 2 | 1.167 | 0.99 | 0.88 |
| Nb2–O5 | 1.863 | 2 | 1.162 | 0.99 | 0.88 |
| Nb1–O6 | 1.864 | 2 | 1.158 | 0.99 | 0.88 |
| Nb1–O1 | 1.864 | 2 | 1.158 | 0.99 | 0.88 |
| Nb3–O2 | 1.869 | 2 | 1.144 | 0.99 | 0.88 |
| Nb2–O10 | 1.871 | 2 | 1.137 | 0.99 | 0.88 |
| Nb3–O11 | 1.988 | 2 | 0.842 | 1.03 | 0.95 |
| Nb2–O12 | 1.994 | 2 | 0.832 | 1.04 | 0.96 |
| Nb1–O8 | 1.998 | 2 | 0.823 | 1.04 | 0.96 |
| Nb1–O3 | 2.010 | 2 | 0.799 | 1.05 | 0.96 |
| Nb2–O7 | 2.011 | 2 | 0.799 | 1.05 | 0.97 |
| Nb3–O4 | 2.018 | 2 | 0.784 | 1.05 | 0.97 |
| Nb2–O6 | 2.218 | 2 | 0.477 | 1.15 | 1.06 |
| Nb3–O10 | 2.240 | 2 | 0.455 | 1.16 | 1.08 |
| Tl2–O4 | 2.737 | 1 | 0.181 | 1.48 | 1.26 |
| Tl1–O3 | 2.740 | 1 | 0.180 | 1.48 | 1.26 |
| Tl1–O2 | 2.794 | 2 | 0.163 | 1.51 | 1.29 |
| Tl1–O5 | 2.828 | 2 | 0.153 | 1.53 | 1.30 |
| Rb2–O11 | 2.780 | 1 | 0.136 | 1.47 | 1.31 |
| Rb1–O12 | 2.793 | 1 | 0.133 | 1.48 | 1.31 |
| Rb1–O6 | 2.810 | 2 | 0.129 | 1.49 | 1.32 |
| Rb2–O1 | 2.813 | 2 | 0.128 | 1.49 | 1.32 |
| Rb1–O9 | 2.817 | 2 | 0.127 | 1.49 | 1.32 |
| Rb2–O10 | 2.823 | 2 | 0.126 | 1.50 | 1.33 |
| Rb1–O3 | 2.877 | 1 | 0.116 | 1.52 | 1.35 |
| Rb1–O4 | 2.877 | 1 | 0.116 | 1.52 | 1.35 |
| Rb1–O10 | 2.895 | 2 | 0.113 | 1.53 | 1.36 |
| Rb2–O9 | 2.908 | 2 | 0.110 | 1.54 | 1.37 |
| Rb2–O3 | 2.909 | 1 | 0.109 | 1.54 | 1.37 |
| Rb2–O12 | 2.909 | 1 | 0.109 | 1.54 | 1.37 |
| Rb2–O2 | 2.912 | 2 | 0.109 | 1.54 | 1.37 |
| Rb1–O5 | 2.914 | 2 | 0.109 | 1.54 | 1.37 |
| Rb2–O4 | 3.006 | 1 | 0.095 | 1.56 | 1.44 |
| Rb1–O7 | 3.011 | 1 | 0.094 | 1.57 | 1.45 |
| K2–O8 | 2.740 | 1 | 0.113 | 1.40 | 1.34 |
| K1–O7 | 2.754 | 1 | 0.110 | 1.40 | 1.35 |
| K1–O9 | 2.779 | 2 | 0.105 | 1.42 | 1.36 |
| K2–O5 | 2.781 | 2 | 0.104 | 1.42 | 1.36 |
| K2–O2 | 2.784 | 2 | 0.103 | 1.42 | 1.36 |
| K1–O6 | 2.796 | 2 | 0.101 | 1.43 | 1.37 |
| K1–O8 | 2.863 | 1 | 0.090 | 1.43 | 1.43 |
| K2–O1 | 2.872 | 2 | 0.089 | 1.44 | 1.44 |
| K2–O12 | 2.884 | 1 | 0.087 | 1.44 | 1.44 |
| K1–O5 | 2.886 | 2 | 0.086 | 1.44 | 1.44 |
| K1–O10 | 2.887 | 2 | 0.086 | 1.44 | 1.44 |
| K2–O11 | 2.891 | 1 | 0.085 | 1.45 | 1.45 |
| K1–O11 | 2.894 | 1 | 0.085 | 1.45 | 1.45 |
| K2–O6 | 2.923 | 2 | 0.081 | 1.46 | 1.46 |
| K2–O3 | 3.053 | 1 | 0.066 | 1.53 | 1.53 |
| K1–O12 | 3.070 | 1 | 0.064 | 1.53 | 1.53 |
| Nb1–Tl1 | 3.456 | 2 | 0.088 | 1.66 | 1.80 |
| Nb3–Tl2 | 3.461 | 2 | 0.088 | 1.66 | 1.80 |
| Rb1–Nb2 | 3.422 | 2 | 0.074 | 1.68 | 1.75 |
| Rb2–Nb3 | 3.422 | 2 | 0.074 | 1.68 | 1.75 |
| Rb2–Tl2 | 3.977 | 2 | 0.031 | 1.91 | 2.07 |

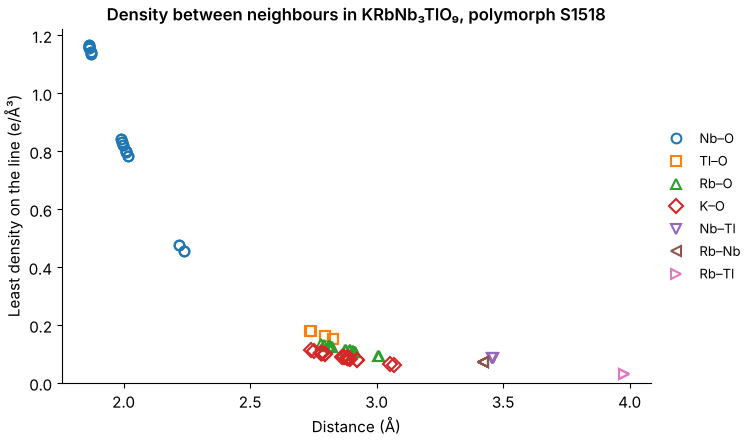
The least electron density on the straight line between each pair of neighbours, against their distance.

This is the density in e/Å³ along the densest contact of each pair of elements, against the share of the way from the first atom to the second.

| Share | Nb–O, 1.86 Å | Tl–O, 2.74 Å | Rb–O, 2.78 Å | K–O, 2.74 Å | Nb–Tl, 3.46 Å | Rb–Nb, 3.42 Å | Rb–Tl, 3.98 Å |
| --- | --- | --- | --- | --- | --- | --- | --- |
| 0.15 | 56.4 | 23.5 | 10.8 | 4.77 | 5.86 | 4.45 | 2.93 |
| 0.20 | 14.5 | 10.2 | 3.5 | 3.36 | 2.65 | 2.15 | 1.44 |
| 0.25 | 7.11 | 4.38 | 2.07 | 2.02 | 1 | 1.15 | 0.636 |
| 0.30 | 4.83 | 1.92 | 1.24 | 1.06 | 0.384 | 0.561 | 0.258 |
| 0.35 | 3.24 | 0.915 | 0.694 | 0.529 | 0.187 | 0.265 | 0.105 |
| 0.40 | 2.13 | 0.48 | 0.378 | 0.265 | 0.119 | 0.134 | 0.0494 |
| 0.45 | 1.49 | 0.282 | 0.215 | 0.149 | 0.0932 | 0.084 | 0.0323 |
| 0.50 | 1.21 | 0.196 | 0.145 | 0.113 | 0.089 | 0.0742 | 0.0318 |
| 0.55 | 1.19 | 0.183 | 0.141 | 0.13 | 0.109 | 0.0865 | 0.0428 |
| 0.60 | 1.42 | 0.234 | 0.196 | 0.2 | 0.169 | 0.119 | 0.073 |
| 0.65 | 1.88 | 0.369 | 0.33 | 0.348 | 0.31 | 0.195 | 0.144 |
| 0.70 | 2.62 | 0.657 | 0.608 | 0.644 | 0.642 | 0.408 | 0.315 |
| 0.75 | 3.73 | 1.25 | 1.18 | 1.24 | 1.52 | 1.06 | 0.774 |
| 0.80 | 5.2 | 2.37 | 2.29 | 2.38 | 4.17 | 2.76 | 2.24 |
| 0.85 | 7.06 | 4.34 | 4.25 | 4.36 | 12.1 | 5.99 | 7.56 |

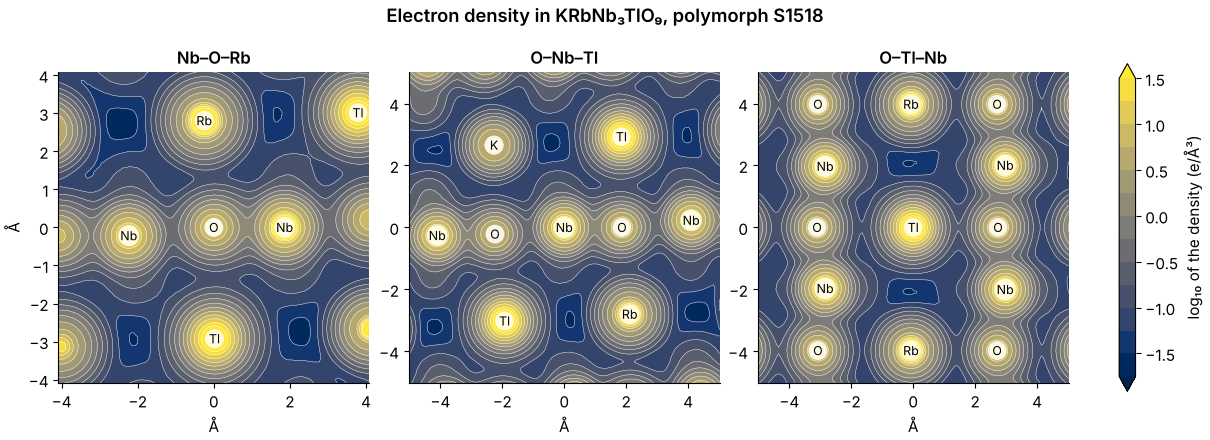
The density of all electrons in planes through Nb–O–Rb, O–Nb–Tl and O–Tl–Nb, with contours a quarter of a decade apart. Atoms within 0.35 Å of a plane are labelled.

The electron localisation function, ELF, is near 1 where electrons pair, 0.5 in a uniform gas, and near 0 between closed shells. It was found from the smooth valence orbitals on a grid of 42×42×56 points, so it is only qualitative near a nucleus, and means nothing inside the cores. These are its values along the same lines.

| Share | Nb–O | Tl–O | Rb–O | K–O | Nb–Tl | Rb–Nb | Rb–Tl |
| --- | --- | --- | --- | --- | --- | --- | --- |
| 0.25 | 0.82 | 0.17 | 0.89 | 0.87 | 0.50 | 0.88 | 0.84 |
| 0.30 | 0.81 | 0.29 | 0.88 | 0.84 | 0.16 | 0.80 | 0.63 |
| 0.35 | 0.74 | 0.38 | 0.82 | 0.70 | 0.06 | 0.52 | 0.21 |
| 0.40 | 0.57 | 0.34 | 0.60 | 0.35 | 0.05 | 0.15 | 0.03 |
| 0.45 | 0.37 | 0.21 | 0.24 | 0.09 | 0.05 | 0.03 | 0.01 |
| 0.50 | 0.28 | 0.10 | 0.06 | 0.03 | 0.05 | 0.04 | 0.01 |
| 0.55 | 0.36 | 0.09 | 0.06 | 0.08 | 0.09 | 0.04 | 0.04 |
| 0.60 | 0.56 | 0.21 | 0.21 | 0.33 | 0.22 | 0.05 | 0.13 |
| 0.65 | 0.74 | 0.49 | 0.53 | 0.62 | 0.36 | 0.06 | 0.27 |
| 0.70 | 0.80 | 0.73 | 0.75 | 0.78 | 0.43 | 0.17 | 0.38 |
| 0.75 | 0.79 | 0.82 | 0.82 | 0.83 | 0.35 | 0.53 | 0.41 |

| Pair | Mean ELF where the density is least |
| --- | --- |
| Nb–O | 0.26 |
| Tl–O | 0.08 |
| Rb–O | 0.04 |
| K–O | 0.03 |
| Nb–Tl | 0.05 |
| Rb–Nb | 0.03 |
| Rb–Tl | 0.01 |

Its maxima above 0.6 that lie over 0.45 Å from every nucleus mark bonding pairs, lone pairs, or the closed outer shell of an anion or a cation. One this close to a heavy atom can lie inside its core. In a void with almost no density the function is unreliable. Those over 0.5 Å beyond the nearest atom's covalent radius aren't listed. This is the highest beside each site.

| Nearest site | ELF | Fractional position | Distance (Å) | Next nearest | Its distance (Å) |
| --- | --- | --- | --- | --- | --- |
| Rb2 | 0.89 | 0.024 0.024 0.429 | 0.76 | O1 | 2.33 |
| Rb1 | 0.89 | 0.881 0.833 0.768 | 0.73 | O9 | 2.21 |
| Nb3 | 0.88 | 0.976 0.452 0.446 | 0.56 | O1 | 1.70 |
| Nb1 | 0.88 | 0.619 0.143 0.107 | 0.58 | O5 | 1.68 |
| K1 | 0.88 | 0.357 0.357 0.768 | 0.68 | O9 | 2.35 |
| K2 | 0.88 | 0.167 0.214 0.107 | 0.67 | O5 | 2.21 |
| Nb2 | 0.88 | 0.286 0.810 0.786 | 0.54 | O9 | 1.73 |
| O1 | 0.86 | 0.881 0.357 0.375 | 0.63 | Nb3 | 1.64 |
| O5 | 0.86 | 0.048 0.524 0.036 | 0.59 | Nb1 | 1.66 |
| O2 | 0.86 | 0.571 0.119 0.286 | 0.59 | Nb1 | 1.70 |
| O10 | 0.86 | 0.929 0.405 0.607 | 0.59 | Nb3 | 1.70 |
| O9 | 0.86 | 0.190 0.714 0.696 | 0.58 | Nb2 | 1.69 |
| O6 | 0.85 | 0.262 0.762 0.946 | 0.60 | Nb2 | 1.62 |
| O7 | 0.85 | 0.524 0.524 0.839 | 0.59 | Nb2 | 2.16 |
| O8 | 0.85 | 0.357 0.357 0.179 | 0.60 | Nb1 | 2.16 |
| O12 | 0.84 | 0.024 0.024 0.839 | 0.58 | Nb2 | 2.14 |
| O11 | 0.84 | 0.190 0.190 0.518 | 0.63 | Nb3 | 2.16 |
| O3 | 0.84 | 0.881 0.881 0.089 | 0.60 | Nb1 | 2.11 |
| O4 | 0.84 | 0.714 0.786 0.554 | 0.58 | Nb3 | 1.81 |

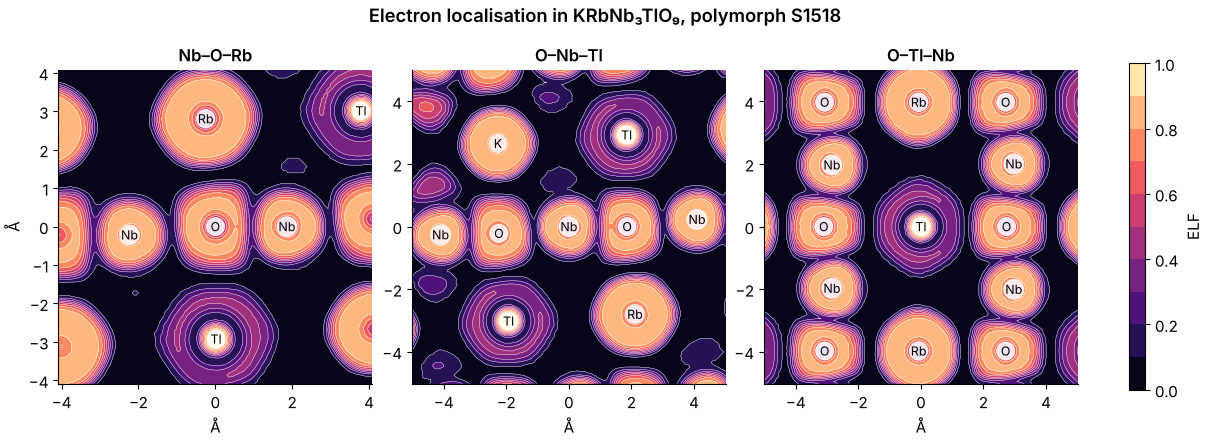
The electron localisation function of the valence electrons in planes through Nb–O–Rb, O–Nb–Tl and O–Tl–Nb. Atoms within 0.35 Å of a plane are labelled, and values inside their cores mean nothing. Any specks or ragged edges where the density is low are numerical noise.

VASP averages an electron's electrostatic energy in the smooth density over a small sphere round each nucleus. Between atoms of one element, a lower energy tends to bind the core electrons more tightly. It isn't a core level, which also feels exchange and correlation, and the true shape of the atom's own shells inside its sphere. So calculated core levels can split by more or less. These are VASP's values in eV, with the atoms in order of atomic number.

```
 average (electrostatic) potential at core
       1-118.3910       2-118.3910       3-118.3756       4-118.3756       5-118.2048
       6-118.2005       7-118.3892       8-118.3892       9-118.3843      10-118.3843
      11-118.1876      12-118.2260      13-118.3555      14-118.3555      15-118.3433
      16-118.3433      17-118.2530      18-118.2132      19 -79.4459      20 -79.4424
      21 -53.7939      22 -53.8214      23-110.7811      24-110.7811      25-110.7752
      26-110.7752      27-110.7741      28-110.7741      29 -51.9030      30 -51.9350
```

| Site | Energy at the core (eV) | Below the element's mean (eV) | Madelung potential of the Bader charges (V) | Of the nominal charges (V) |
| --- | --- | --- | --- | --- |
| K1 | -79.446 | 0.00 | -9.03 | -12.30 |
| K2 | -79.442 | 0.00 | -9.04 | -12.26 |
| Rb1 | -53.794 | -0.01 | -8.80 | -11.99 |
| Rb2 | -53.821 | +0.01 | -8.75 | -11.84 |
| Nb1 | -110.781 | 0.00 | -29.44 | -51.40 |
| Nb2 | -110.775 | 0.00 | -29.48 | -51.52 |
| Nb3 | -110.774 | 0.00 | -29.39 | -51.32 |
| Tl1 | -51.903 | -0.02 | -8.25 | -11.61 |
| Tl2 | -51.935 | +0.02 | -8.17 | -11.47 |
| O1 | -118.391 | +0.07 | +14.40 | +24.84 |
| O2 | -118.376 | +0.06 | +14.43 | +24.80 |
| O3 | -118.205 | -0.12 | +14.85 | +24.93 |
| O4 | -118.201 | -0.12 | +14.87 | +25.09 |
| O5 | -118.389 | +0.07 | +14.41 | +24.65 |
| O6 | -118.384 | +0.06 | +14.55 | +24.84 |
| O7 | -118.188 | -0.13 | +14.88 | +25.08 |
| O8 | -118.226 | -0.09 | +14.92 | +25.22 |
| O9 | -118.356 | +0.04 | +14.40 | +24.70 |
| O10 | -118.343 | +0.02 | +14.48 | +24.68 |
| O11 | -118.253 | -0.07 | +14.96 | +25.28 |
| O12 | -118.213 | -0.11 | +14.93 | +24.99 |

The Madelung potentials are Ewald sums over point charges at the other nuclei. A higher one binds electrons more tightly, but it leaves out the atom's own charge and the shapes of its neighbours, so it need not follow small shifts. Their energy, E = ½ Σ qV, is -14.22 eV per atom with the Bader charges and -41.82 with the nominal ones.

## Thermal expansion and heat capacity of polymorph S1518

The phonons here are calculated in the learned interatomic potential that was used for the structure search.

A harmonic crystal doesn't expand. A real one does because its frequencies change with strain, so that straining it can lower the phonons' free energy at the cost of some elastic energy. Two routes are taken. The first expands to first order about the static structure, which gives every direction. The second finds the least of the free energy over several volumes, which also gives the bulk modulus against temperature, but it keeps the static shape of the cell at each volume. Neither includes the change of frequency that the phonons' own amplitudes bring.

### Polymorph S1518

The structure (Cm, 30 atoms) was taken from DFT and relaxed again in the learned potential, since phonons need a structure at rest in the forces that are used. Its volume went from 13.363 to 13.292 Å³ per atom, a change of −0.5%, and the furthest that an atom moved within the cell was 0.103 Å. The conventional cell is then a = 11.475, b = 8.106 and c = 9.038 Å, with α = 89.9°, β = 108.4° and γ = 90.3°. A shaken copy fell 0.7 meV per atom lower than the unshaken one had relaxed to, ending in P1, and that copy is the one used.

The force constants come from moving each of the 30 atoms of the primitive cell by ±0.02 Å along three axes, in a supercell of 3060 atoms. On a mesh of 8×10×6 wave vectors, which avoids Γ, the frequencies reach 26.74 THz and average 9.74 THz. As interpolated, the lowest is imaginary, at 0.84i THz, and the 0.02% of the modes that are imaginary or under 0.1 THz are left out of every sum.

The softest interpolated modes were calculated again in supercells that hold their wave vectors, which are given in the conventional cell's reciprocal axes.

| q | Atoms in the supercell | Lowest mode as interpolated (THz) | Calculated directly (THz) |
| --- | --- | --- | --- |
| (−5/23, 3/23, 2/23) | 690 | 0.88i | 0.53 |
| (1/8, −1/8, −1/8) | 240 | 0.81i | 0.40 |

The mesh's modes are spread as follows, per atom of the crystal. Each mode is divided among the elements by their shares of its kinetic energy.

| Frequency (THz) | All | O | K | Rb | Nb | Tl |
| --- | --- | --- | --- | --- | --- | --- |
| 0.00 to 0.89 | 0.0022 | 0.0004 | 0.0001 | 0.0002 | 0.0008 | 0.0007 |
| 0.89 to 1.78 | 0.0290 | 0.0029 | 0.0008 | 0.0019 | 0.0066 | 0.0167 |
| 1.78 to 2.67 | 0.1901 | 0.0050 | 0.0016 | 0.0050 | 0.0139 | 0.1646 |
| 2.67 to 3.57 | 0.1093 | 0.0154 | 0.0071 | 0.0398 | 0.0374 | 0.0095 |
| 3.57 to 4.46 | 0.2476 | 0.0272 | 0.0365 | 0.0993 | 0.0816 | 0.0031 |
| 4.46 to 5.35 | 0.2643 | 0.0361 | 0.0984 | 0.0316 | 0.0963 | 0.0019 |
| 5.35 to 6.24 | 0.2149 | 0.0962 | 0.0398 | 0.0131 | 0.0642 | 0.0015 |
| 6.24 to 7.13 | 0.1778 | 0.0976 | 0.0107 | 0.0056 | 0.0631 | 0.0008 |
| 7.13 to 8.02 | 0.1435 | 0.1059 | 0.0020 | 0.0014 | 0.0340 | 0.0003 |
| 8.02 to 8.92 | 0.2264 | 0.1793 | 0.0008 | 0.0005 | 0.0455 | 0.0002 |
| 8.92 to 9.81 | 0.2419 | 0.1864 | 0.0010 | 0.0007 | 0.0537 | 0.0002 |
| 9.81 to 10.70 | 0.1694 | 0.1575 | 0.0003 | 0.0002 | 0.0114 | 0.0001 |
| 10.70 to 11.59 | 0.1304 | 0.1207 | 0.0001 | 0.0001 | 0.0094 | 0.0000 |
| 11.59 to 12.48 | 0.1081 | 0.1023 | 0.0001 | 0.0002 | 0.0055 | 0.0000 |
| 12.48 to 13.37 | 0.1444 | 0.1287 | 0.0003 | 0.0002 | 0.0151 | 0.0001 |
| 14.27 to 15.16 | 0.0061 | 0.0059 | 0.0000 | 0.0000 | 0.0002 | 0.0000 |
| 15.16 to 16.05 | 0.0779 | 0.0732 | 0.0000 | 0.0000 | 0.0047 | 0.0000 |
| 16.05 to 16.94 | 0.0590 | 0.0534 | 0.0000 | 0.0000 | 0.0056 | 0.0000 |
| 16.94 to 17.83 | 0.0681 | 0.0601 | 0.0000 | 0.0000 | 0.0079 | 0.0000 |
| 17.83 to 18.72 | 0.0844 | 0.0722 | 0.0000 | 0.0000 | 0.0122 | 0.0000 |
| 18.72 to 19.61 | 0.1046 | 0.0861 | 0.0001 | 0.0000 | 0.0184 | 0.0000 |
| 19.61 to 20.51 | 0.0004 | 0.0004 | 0.0000 | 0.0000 | 0.0000 | 0.0000 |
| 20.51 to 21.40 | 0.0001 | 0.0001 | 0.0000 | 0.0000 | 0.0000 | 0.0000 |
| 22.29 to 23.18 | 0.0003 | 0.0002 | 0.0000 | 0.0000 | 0.0000 | 0.0000 |
| 23.18 to 24.07 | 0.0018 | 0.0016 | 0.0000 | 0.0000 | 0.0002 | 0.0000 |
| 24.07 to 24.96 | 0.0454 | 0.0414 | 0.0000 | 0.0000 | 0.0040 | 0.0000 |
| 24.96 to 25.86 | 0.0943 | 0.0885 | 0.0001 | 0.0000 | 0.0057 | 0.0000 |
| 25.86 to 26.75 | 0.0575 | 0.0552 | 0.0000 | 0.0000 | 0.0023 | 0.0000 |

#### Heat capacity and entropy

With x = hν/kT, a mode adds k·x²eˣ/(eˣ − 1)² to the heat capacity, k[x/(eˣ − 1) − ln(1 − e⁻ˣ)] to the entropy, and hν/2 + kT ln(1 − e⁻ˣ) to the free energy. These are averaged over the mesh, and given per atom. The mean square frequency is 133.21 THz², which corresponds to a Debye temperature of (h/k)·√(5⟨ν²⟩/3) = 715 K.

| T (K) | Free energy (meV) | Energy (meV) | Entropy (k) | Cv (k) | Cv (J/(g K)) |
| --- | --- | --- | --- | --- | --- |
| 0 | 60.44 | 60.44 | 0.0000 | 0.0000 | 0.0000 |
| 30 | 60.40 | 60.53 | 0.0504 | 0.1430 | 0.0237 |
| 40 | 60.34 | 60.71 | 0.1078 | 0.2651 | 0.0440 |
| 50 | 60.21 | 61.00 | 0.1816 | 0.4032 | 0.0669 |
| 75 | 59.58 | 62.25 | 0.4135 | 0.7647 | 0.1269 |
| 100 | 58.41 | 64.27 | 0.6804 | 1.0994 | 0.1824 |
| 125 | 56.64 | 66.96 | 0.9574 | 1.3852 | 0.2298 |
| 150 | 54.29 | 70.20 | 1.2315 | 1.6221 | 0.2691 |
| 200 | 47.84 | 78.01 | 1.7502 | 1.9784 | 0.3283 |
| 250 | 39.27 | 87.09 | 2.2197 | 2.2238 | 0.3690 |
| 300 | 28.79 | 97.07 | 2.6413 | 2.3965 | 0.3976 |
| 350 | 16.57 | 107.68 | 3.0206 | 2.5209 | 0.4183 |
| 400 | 2.81 | 118.74 | 3.3635 | 2.6124 | 0.4335 |
| 450 | −12.37 | 130.16 | 3.6753 | 2.6811 | 0.4449 |
| 500 | −28.83 | 141.83 | 3.9606 | 2.7337 | 0.4536 |
| 600 | −65.19 | 165.72 | 4.4661 | 2.8072 | 0.4658 |
| 700 | −105.60 | 190.13 | 4.9026 | 2.8545 | 0.4736 |
| 800 | −149.53 | 214.88 | 5.2860 | 2.8865 | 0.4789 |
| 900 | −196.58 | 239.85 | 5.6273 | 2.9091 | 0.4827 |
| 1000 | −246.42 | 265.00 | 5.9348 | 2.9256 | 0.4854 |

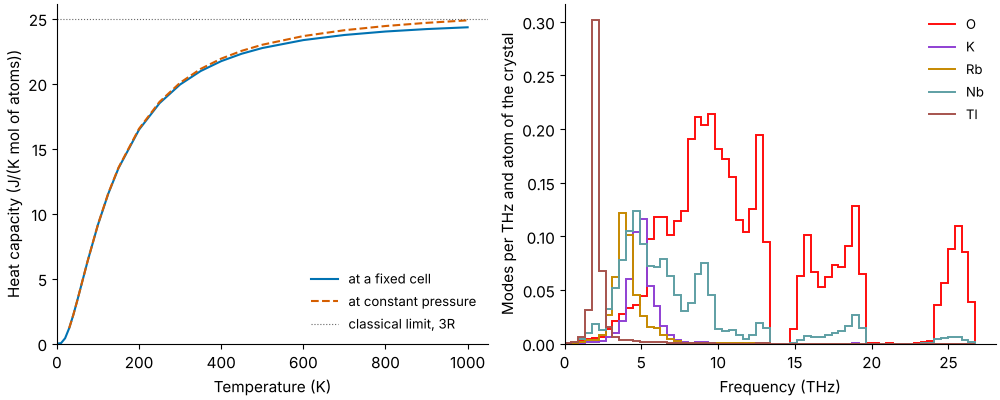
The lattice's heat capacity in S1518 (left), and the density of the phonons from which it comes, divided among the elements by their shares of each mode's kinetic energy (right).

#### Stiffness

The cell was strained by ±0.6% in each of the six Voigt directions, with shears as engineering strains, and its atoms were relaxed each time. x, y and z are the Cartesian axes in which the conventional cell's unit vectors are a = (0.996, −0.003, −0.090), b = (−0.003, 1.000, 0.000), c = (−0.230, 0.001, 0.973). Stresses are in GPa, and positive in tension.

| Strain | xx | yy | zz | yz | xz | xy | Energy (meV/atom) | Largest shift (Å) |
| --- | --- | --- | --- | --- | --- | --- | --- | --- |
| +xx | 1.155 | 0.659 | 0.182 | 0.006 | −0.077 | 0.021 | 0.293 | 0.007 |
| −xx | −1.235 | −0.676 | −0.217 | −0.007 | 0.078 | −0.023 | 0.306 | 0.007 |
| +yy | 0.647 | 0.778 | 0.601 | −0.005 | −0.005 | 0.053 | 0.197 | 0.012 |
| −yy | −0.690 | −0.862 | −0.638 | 0.006 | 0.006 | −0.060 | 0.211 | 0.012 |
| +zz | 0.180 | 0.610 | 1.312 | −0.008 | 0.090 | −0.001 | 0.333 | 0.007 |
| −zz | −0.216 | −0.629 | −1.394 | 0.009 | −0.090 | 0.000 | 0.346 | 0.007 |
| +yz | 0.005 | −0.009 | −0.011 | 0.557 | 0.047 | 0.001 | 0.141 | 0.002 |
| −yz | −0.008 | 0.001 | 0.006 | −0.557 | −0.047 | 0.000 | 0.141 | 0.002 |
| +xz | −0.081 | −0.017 | 0.082 | 0.047 | 0.097 | 0.002 | 0.024 | 0.009 |
| −xz | 0.074 | −0.006 | −0.097 | −0.047 | −0.099 | −0.002 | 0.024 | 0.009 |
| +xy | 0.020 | 0.053 | −0.002 | 0.000 | 0.002 | 0.544 | 0.138 | 0.002 |
| −xy | −0.025 | −0.060 | −0.001 | 0.000 | −0.002 | −0.543 | 0.138 | 0.002 |

Each column of the stiffness is the difference between two such stresses over 0.012. So C₁₁ = (1.155 − (−1.235))/0.012 = 199.2 GPa. Making the matrix symmetric and giving it the relaxed structure's symmetry changes no entry by more than 0.1 GPa.

| C (GPa) | xx | yy | zz | yz | xz | xy |
| --- | --- | --- | --- | --- | --- | --- |
| xx | 199.2 | 111.4 | 33.1 | 1.1 | −12.9 | 3.7 |
| yy | 111.4 | 136.6 | 103.3 | −0.8 | −0.9 | 9.4 |
| zz | 33.1 | 103.3 | 225.5 | −1.5 | 15.0 | −0.1 |
| yz | 1.1 | −0.8 | −1.5 | 92.8 | 7.8 | 0.1 |
| xz | −12.9 | −0.9 | 15.0 | 7.8 | 16.3 | 0.4 |
| xy | 3.7 | 9.4 | −0.1 | 0.1 | 0.4 | 90.6 |

Its least eigenvalue is 13.1 GPa, so it resists every strain. Its inverse is the compliance S, and one over the sum of S's upper left nine entries is the static bulk modulus under even pressure, 117.1 GPa.

#### Grüneisen parameters

The force constants were calculated again in each of the twelve strained cells. A mode with eigenvector e and angular frequency ω then has γᵢ = −⟨e|∂D/∂εᵢ|e⟩/(2ω²) = −∂ln ω/∂εᵢ, where D is the dynamical matrix, and its volume parameter is the mean of γ along x, y and z. The optical modes at Γ are these. Modes within 0.005 THz share their mean. No separate long-range electric term is added to the phonons, so the splitting of longitudinal from transverse optical modes is missing at Γ and rough near it.

| Mode | THz | Mostly | γ xx | γ yy | γ zz | γ volume |
| --- | --- | --- | --- | --- | --- | --- |
| 4 | 1.99 | Tl 95% | 2.73 | 2.25 | 1.27 | 2.08 |
| 5 | 2.09 | Tl 97% | 1.72 | 1.59 | 1.65 | 1.65 |
| 6 | 2.12 | Tl 96% | 0.84 | 1.73 | 3.83 | 2.13 |
| 7 | 2.35 | Tl 68% | 2.65 | 2.51 | 0.91 | 2.02 |
| 8 | 2.48 | Tl 69% | 1.41 | 1.75 | 1.48 | 1.55 |
| 9 | 2.52 | Tl 71% | 0.56 | 1.46 | 3.51 | 1.84 |
| 10 | 3.51 | Rb 74% | 2.91 | 2.06 | 1.21 | 2.06 |
| 11 | 3.72 | Rb 75% | 1.76 | 1.14 | 2.02 | 1.64 |
| 12 | 3.83 | Rb 44% | 2.70 | 2.58 | 1.42 | 2.23 |
| 13 | 3.87 | Rb 73% | 1.21 | 1.67 | 3.49 | 2.12 |
| 14 | 4.09 | Rb 54% | 1.89 | 1.48 | 1.79 | 1.72 |
| 15 | 4.16 | Nb 48% | 1.97 | −0.74 | 1.44 | 0.89 |
| 16 | 4.30 | Rb 49% | 1.08 | 0.46 | 3.01 | 1.52 |
| 17 | 4.39 | Nb 39% | 1.60 | 0.35 | 0.54 | 0.83 |
| 18 | 4.46 | Nb 47% | 1.24 | −0.98 | 1.60 | 0.62 |
| 19 | 4.62 | K 66% | 0.74 | 1.83 | 3.27 | 1.94 |
| 20 | 4.69 | Nb 68% | −0.43 | 0.02 | −0.09 | −0.17 |
| 21 | 4.74 | Nb 63% | 0.79 | 0.72 | 1.46 | 0.99 |
| 22 | 4.81 | Nb 67% | 1.05 | 1.35 | 1.88 | 1.43 |
| 23 | 4.89 | Nb 71% | 0.74 | 1.43 | 1.63 | 1.27 |
| 24 | 5.07 | K 44% | 2.79 | 2.14 | 0.94 | 1.96 |
| 25 | 5.20 | K 55% | 1.56 | 1.68 | 1.57 | 1.60 |
| 26 | 5.24 | K 62% | 0.83 | 1.58 | 3.57 | 2.00 |
| 27 | 5.58 | O 80% | 1.15 | 0.09 | 0.97 | 0.73 |
| 28 | 5.89 | O 47% | 2.52 | 1.19 | 3.29 | 2.33 |
| 29 | 5.98 | O 64% | 1.58 | 1.11 | 1.32 | 1.34 |
| 30 | 6.00 | O 51% | 2.15 | 1.91 | 2.00 | 2.02 |
| 31 | 6.11 | O 48% | 1.93 | 0.92 | 3.41 | 2.09 |
| 32 | 6.26 | O 45% | 3.02 | 1.38 | 2.97 | 2.46 |
| 33 | 6.39 | O 59% | 2.15 | 1.71 | 1.07 | 1.64 |
| 34 | 6.56 | O 61% | 2.04 | 1.45 | 1.47 | 1.65 |
| 35 | 6.62 | O 58% | 2.58 | 1.45 | 1.69 | 1.90 |
| 36 | 6.92 | O 42% | 2.12 | 3.91 | 2.74 | 2.92 |
| 37 | 7.17 | O 69% | 1.12 | 0.83 | 1.21 | 1.05 |
| 38 | 7.24 | O 69% | 0.83 | 1.72 | 0.78 | 1.11 |
| 39 | 7.56 | O 67% | 1.15 | 1.29 | 0.96 | 1.14 |
| 40 | 7.72 | O 58% | 1.67 | 0.98 | 1.17 | 1.27 |
| 41 | 7.81 | O 70% | 1.10 | 1.25 | 0.77 | 1.04 |
| 42 | 7.88 | O 72% | −3.53 | 0.68 | −2.45 | −1.77 |
| 43 | 7.96 | O 71% | −1.00 | −3.12 | −2.39 | −2.17 |
| 44 | 8.17 | O 79% | 0.56 | 0.09 | −0.53 | 0.04 |
| 45 | 8.36 | O 84% | 1.00 | 0.09 | 0.14 | 0.41 |
| 46 | 8.50 | O 86% | 0.87 | −0.43 | 0.44 | 0.30 |
| 47 | 8.86 | O 62% | −0.43 | −0.19 | −0.45 | −0.36 |
| 48 | 9.06 | O 82% | 1.10 | 0.15 | 0.70 | 0.65 |
| 49 | 9.13 | O 74% | 0.24 | 1.50 | 0.01 | 0.58 |
| 50 | 9.19 | O 87% | −0.65 | 1.44 | −0.09 | 0.24 |
| 51 | 9.25 | O 90% | 0.37 | 0.34 | 0.02 | 0.24 |
| 52 | 9.38 | O 87% | 0.52 | 0.41 | 0.83 | 0.59 |
| 53 | 9.39 | O 75% | 0.52 | 2.04 | 0.41 | 0.99 |
| 54 | 9.53 | O 73% | −0.11 | 1.21 | −0.37 | 0.24 |
| 55 | 9.63 | O 90% | 0.69 | −1.01 | 0.57 | 0.08 |
| 56 | 9.71 | O 90% | 0.50 | −0.71 | 0.53 | 0.11 |
| 57 | 9.88 | O 93% | 0.34 | 0.14 | 0.33 | 0.27 |
| 58 | 10.14 | O 88% | 0.45 | 0.35 | 0.67 | 0.49 |
| 59 | 10.18 | O 94% | −0.03 | −0.52 | 0.35 | −0.07 |
| 60 | 10.38 | O 84% | 0.22 | 0.02 | 0.55 | 0.26 |
| 61 | 10.59 | O 84% | 0.26 | −0.31 | 0.64 | 0.20 |
| 62 | 10.73 | O 74% | 0.54 | 0.18 | 0.15 | 0.29 |
| 63 | 10.98 | O 93% | 0.26 | −0.22 | 0.51 | 0.18 |
| 64 | 11.16 | O 89% | 0.16 | 0.77 | 0.13 | 0.35 |
| 65 | 11.21 | O 87% | 0.41 | 0.53 | 0.41 | 0.45 |
| 66 | 11.53 | O 83% | 0.34 | 0.99 | 0.36 | 0.56 |
| 67 | 11.59 | O 85% | 0.62 | 0.40 | 0.53 | 0.52 |
| 68 | 12.44 | O 96% | 0.86 | 0.18 | 0.59 | 0.54 |
| 69 | 12.61 | O 96% | 0.83 | 0.25 | 0.61 | 0.57 |
| 70 | 12.77 | O 94% | 0.34 | 0.99 | 0.25 | 0.53 |
| 71 | 12.79 | O 95% | 0.29 | 1.00 | 0.17 | 0.49 |
| 72 | 13.04 | O 99% | 0.44 | 0.81 | 0.50 | 0.59 |
| 73 | 15.32 | O 97% | 0.70 | −0.53 | 0.46 | 0.21 |
| 74 | 15.39 | O 98% | 0.38 | 0.62 | 0.17 | 0.39 |
| 75 | 15.44 | O 95% | −0.24 | −0.82 | 0.80 | −0.09 |
| 76 | 15.75 | O 94% | 1.55 | −3.50 | 1.36 | −0.19 |
| 77 | 15.91 | O 94% | 0.08 | −1.46 | 0.87 | −0.17 |
| 78 | 16.63 | O 88% | −1.03 | 1.77 | −1.45 | −0.24 |
| 79 | 16.76 | O 87% | −1.03 | 1.86 | −1.48 | −0.22 |
| 80 | 18.72 | O 94% | −1.02 | −0.55 | −0.13 | −0.57 |
| 81 | 19.04 | O 82% | 0.04 | −1.12 | 0.67 | −0.13 |
| 82 | 19.17 | O 82% | −0.14 | −0.56 | 0.32 | −0.13 |
| 83 | 19.24 | O 83% | −1.04 | 0.86 | −0.40 | −0.19 |
| 84 | 19.35 | O 83% | −1.05 | 1.06 | −0.52 | −0.17 |
| 85 | 19.49 | O 80% | 0.08 | −0.60 | 0.02 | −0.16 |
| 86 | 25.39 | O 94% | 0.55 | 0.75 | 0.66 | 0.66 |
| 87 | 25.60 | O 94% | 0.55 | 0.77 | 0.68 | 0.67 |
| 88 | 25.87 | O 96% | 0.73 | 0.60 | 0.74 | 0.69 |
| 89 | 25.96 | O 96% | 0.71 | 0.59 | 0.78 | 0.70 |
| 90 | 26.06 | O 96% | 0.70 | 0.61 | 0.70 | 0.67 |

Over the whole mesh, with the branches numbered by frequency at each wave vector:

| Branch | Range (THz) | Mean γ | Its standard deviation | Heat capacity at 300 K (k) | Mostly |
| --- | --- | --- | --- | --- | --- |
| 1 | 0.84i to 1.99 | 2.62 | 1.59 | 0.977 | Tl 69% |
| 2 | 0.26 to 2.11 | 1.80 | 1.22 | 0.993 | Tl 75% |
| 3 | 0.62 to 2.15 | 1.97 | 0.24 | 0.992 | Tl 88% |
| 4 | 1.95 to 2.22 | 1.78 | 0.19 | 0.991 | Tl 93% |
| 5 | 2.06 to 2.31 | 1.67 | 0.18 | 0.990 | Tl 95% |
| 6 | 2.11 to 2.37 | 1.64 | 0.15 | 0.990 | Tl 96% |
| 7 | 2.34 to 3.28 | 2.17 | 0.61 | 0.984 | Nb 31% |
| 8 | 2.47 to 3.37 | 1.73 | 0.49 | 0.982 | Nb 32% |
| 9 | 2.53 to 3.63 | 2.01 | 0.50 | 0.978 | Rb 37% |
| 10 | 3.10 to 3.74 | 1.84 | 0.49 | 0.975 | Rb 46% |
| 11 | 3.27 to 3.85 | 1.77 | 0.54 | 0.972 | Rb 47% |
| 12 | 3.50 to 3.94 | 1.79 | 0.45 | 0.970 | Rb 50% |
| 13 | 3.74 to 4.04 | 1.75 | 0.43 | 0.968 | Rb 49% |
| 14 | 3.88 to 4.17 | 1.64 | 0.40 | 0.966 | Rb 40% |
| 15 | 4.04 to 4.27 | 1.63 | 0.45 | 0.964 | Nb 35% |
| 16 | 4.12 to 4.41 | 1.59 | 0.42 | 0.962 | Nb 35% |
| 17 | 4.20 to 4.55 | 1.55 | 0.42 | 0.960 | Nb 34% |
| 18 | 4.28 to 4.67 | 1.50 | 0.55 | 0.958 | Nb 39% |
| 19 | 4.44 to 4.81 | 1.40 | 0.67 | 0.956 | Nb 40% |
| 20 | 4.52 to 4.87 | 1.52 | 0.59 | 0.954 | Nb 39% |
| 21 | 4.61 to 5.02 | 1.65 | 0.50 | 0.953 | Nb 38% |
| 22 | 4.74 to 5.19 | 1.71 | 0.44 | 0.950 | Nb 38% |
| 23 | 4.82 to 5.29 | 1.85 | 0.37 | 0.948 | K 40% |
| 24 | 4.91 to 5.36 | 1.91 | 0.26 | 0.946 | K 44% |
| 25 | 4.99 to 5.49 | 1.92 | 0.31 | 0.944 | K 42% |
| 26 | 5.11 to 5.61 | 1.92 | 0.37 | 0.941 | Nb 35% |
| 27 | 5.29 to 5.86 | 1.84 | 0.43 | 0.937 | O 36% |
| 28 | 5.44 to 5.93 | 1.64 | 0.52 | 0.934 | O 45% |
| 29 | 5.50 to 6.00 | 1.60 | 0.47 | 0.931 | O 49% |
| 30 | 5.57 to 6.12 | 1.63 | 0.44 | 0.929 | O 50% |
| 31 | 5.71 to 6.25 | 1.72 | 0.43 | 0.926 | O 48% |
| 32 | 5.90 to 6.49 | 1.80 | 0.46 | 0.922 | O 50% |
| 33 | 6.11 to 6.68 | 1.89 | 0.41 | 0.917 | O 53% |
| 34 | 6.20 to 6.82 | 1.91 | 0.36 | 0.913 | O 53% |
| 35 | 6.44 to 6.88 | 1.99 | 0.37 | 0.911 | O 52% |
| 36 | 6.58 to 7.02 | 1.90 | 0.48 | 0.908 | O 55% |
| 37 | 6.81 to 7.33 | 1.54 | 0.64 | 0.901 | O 60% |
| 38 | 6.90 to 7.52 | 1.40 | 0.63 | 0.896 | O 65% |
| 39 | 7.11 to 7.72 | 1.26 | 0.51 | 0.890 | O 71% |
| 40 | 7.21 to 7.89 | 1.05 | 0.48 | 0.885 | O 75% |
| 41 | 7.52 to 8.19 | 0.78 | 0.40 | 0.879 | O 80% |
| 42 | 7.74 to 8.31 | 0.37 | 0.52 | 0.873 | O 84% |
| 43 | 7.90 to 8.45 | 0.09 | 0.62 | 0.868 | O 84% |
| 44 | 8.10 to 8.67 | 0.07 | 0.49 | 0.863 | O 83% |
| 45 | 8.18 to 8.77 | 0.02 | 0.41 | 0.859 | O 81% |
| 46 | 8.34 to 8.94 | 0.10 | 0.36 | 0.856 | O 77% |
| 47 | 8.51 to 9.03 | 0.12 | 0.30 | 0.852 | O 75% |
| 48 | 8.58 to 9.10 | 0.16 | 0.33 | 0.849 | O 74% |
| 49 | 8.72 to 9.23 | 0.23 | 0.30 | 0.845 | O 74% |
| 50 | 8.81 to 9.30 | 0.39 | 0.32 | 0.841 | O 71% |
| 51 | 8.95 to 9.40 | 0.37 | 0.37 | 0.837 | O 73% |
| 52 | 9.11 to 9.51 | 0.37 | 0.34 | 0.834 | O 74% |
| 53 | 9.18 to 9.60 | 0.34 | 0.40 | 0.831 | O 75% |
| 54 | 9.36 to 9.75 | 0.37 | 0.30 | 0.827 | O 78% |
| 55 | 9.52 to 9.94 | 0.20 | 0.25 | 0.822 | O 88% |
| 56 | 9.61 to 10.11 | 0.16 | 0.22 | 0.817 | O 91% |
| 57 | 9.72 to 10.37 | 0.08 | 0.16 | 0.811 | O 92% |
| 58 | 9.83 to 10.56 | 0.05 | 0.11 | 0.806 | O 93% |
| 59 | 9.97 to 10.71 | 0.11 | 0.08 | 0.800 | O 93% |
| 60 | 10.08 to 10.80 | 0.15 | 0.07 | 0.795 | O 94% |
| 61 | 10.27 to 11.16 | 0.22 | 0.06 | 0.788 | O 93% |
| 62 | 10.44 to 11.20 | 0.29 | 0.05 | 0.782 | O 92% |
| 63 | 10.78 to 11.38 | 0.33 | 0.05 | 0.775 | O 93% |
| 64 | 11.00 to 11.66 | 0.37 | 0.06 | 0.767 | O 93% |
| 65 | 11.28 to 12.07 | 0.46 | 0.04 | 0.754 | O 96% |
| 66 | 11.48 to 12.14 | 0.45 | 0.03 | 0.748 | O 95% |
| 67 | 11.60 to 12.57 | 0.49 | 0.04 | 0.731 | O 93% |
| 68 | 12.30 to 12.66 | 0.53 | 0.05 | 0.726 | O 92% |
| 69 | 12.42 to 12.83 | 0.53 | 0.05 | 0.720 | O 91% |
| 70 | 12.54 to 13.00 | 0.57 | 0.07 | 0.715 | O 90% |
| 71 | 12.62 to 13.17 | 0.60 | 0.08 | 0.710 | O 88% |
| 72 | 12.85 to 13.34 | 0.57 | 0.09 | 0.703 | O 87% |
| 73 | 14.77 to 16.39 | 0.11 | 0.23 | 0.615 | O 95% |
| 74 | 14.87 to 16.62 | 0.04 | 0.19 | 0.604 | O 93% |
| 75 | 15.33 to 17.07 | −0.04 | 0.16 | 0.592 | O 92% |
| 76 | 15.72 to 17.50 | −0.09 | 0.15 | 0.576 | O 91% |
| 77 | 15.93 to 17.69 | −0.17 | 0.12 | 0.561 | O 89% |
| 78 | 16.21 to 18.35 | −0.22 | 0.10 | 0.541 | O 88% |
| 79 | 16.94 to 18.73 | −0.29 | 0.12 | 0.523 | O 88% |
| 80 | 17.53 to 18.99 | −0.21 | 0.09 | 0.511 | O 86% |
| 81 | 17.81 to 19.14 | −0.21 | 0.07 | 0.503 | O 85% |
| 82 | 18.13 to 19.28 | −0.19 | 0.06 | 0.494 | O 83% |
| 83 | 18.56 to 19.39 | −0.19 | 0.05 | 0.486 | O 82% |
| 84 | 18.72 to 19.54 | −0.19 | 0.03 | 0.480 | O 81% |
| 85 | 19.57 to 25.17 | 0.58 | 0.10 | 0.322 | O 90% |
| 86 | 24.32 to 25.55 | 0.63 | 0.04 | 0.304 | O 92% |
| 87 | 24.80 to 25.86 | 0.65 | 0.03 | 0.295 | O 94% |
| 88 | 24.99 to 25.94 | 0.67 | 0.02 | 0.289 | O 95% |
| 89 | 25.45 to 26.29 | 0.69 | 0.02 | 0.282 | O 95% |
| 90 | 25.93 to 26.74 | 0.72 | 0.01 | 0.271 | O 96% |

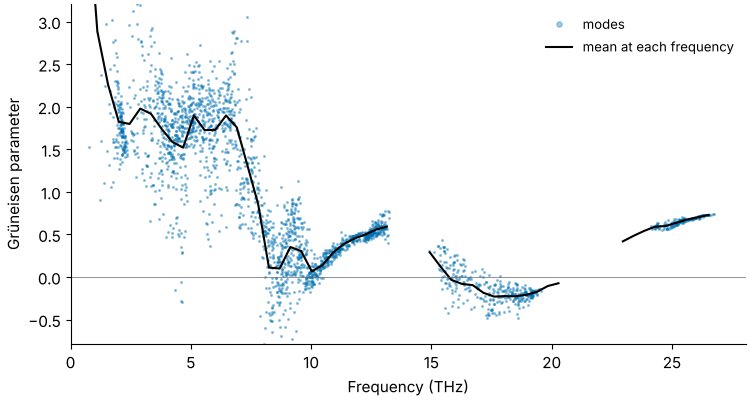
The volume Grüneisen parameters of 2,500 modes of S1518 picked at random from the mesh, of which 24 lie outside the plot. A positive one softens as the crystal swells. Modes with a negative one hold 12.8% of the heat capacity at 300 K.

#### Expansion to first order

Warming at a fixed cell builds up a thermal pressure, positive in compression, whose slope with temperature is Σ c·γᵢ/V over the modes, where c is a mode's heat capacity. Letting the cell yield turns that into α = S·Σ c·γ/V. At 300 K, Cv = 2.3965 k per atom and V = 13.292 Å³ per atom, so Cv/V = 2.4893 MPa/K.

| Direction | γ, weighted by heat capacity | Thermal pressure's slope (MPa/K) | α (10⁻⁶/K) |
| --- | --- | --- | --- |
| xx | 1.003 | 2.497 | 6.84 |
| yy | 1.043 | 2.596 | 8.45 |
| zz | 1.052 | 2.618 | 6.61 |
| yz | −0.007 | −0.017 | −0.25 |
| xz | 0.013 | 0.032 | 1.92 |
| xy | 0.039 | 0.098 | −0.07 |

The first three add up to a volume coefficient of 21.9×10⁻⁶/K, and the shears are engineering strains. The tensor's principal values are 5.8, 7.7, 8.5×10⁻⁶/K. Zero-point motion alone swells the static cell by 0.35% in volume. The heat capacity at constant pressure adds T·V·α·C·α, which is 0.0163 k per atom at 300 K.

| T (K) | γ = αBV/Cv | α along a (10⁻⁶/K) | along b | along c | α volume | Volume over the static one (%) | Cp (J/(K mol of atoms)) |
| --- | --- | --- | --- | --- | --- | --- | --- |
| 30 | 1.936 | 0.68 | 1.05 | 0.77 | 2.46 | 0.350 | 1.189 |
| 40 | 1.853 | 1.27 | 1.76 | 1.29 | 4.36 | 0.353 | 2.205 |
| 50 | 1.787 | 1.89 | 2.52 | 1.85 | 6.39 | 0.358 | 3.354 |
| 75 | 1.619 | 3.34 | 4.26 | 3.14 | 10.98 | 0.380 | 6.367 |
| 100 | 1.468 | 4.40 | 5.52 | 4.06 | 14.31 | 0.412 | 9.160 |
| 125 | 1.351 | 5.12 | 6.39 | 4.69 | 16.59 | 0.451 | 11.549 |
| 150 | 1.263 | 5.61 | 6.99 | 5.12 | 18.17 | 0.495 | 13.533 |
| 200 | 1.145 | 6.18 | 7.75 | 5.66 | 20.10 | 0.591 | 16.526 |
| 250 | 1.075 | 6.49 | 8.18 | 5.98 | 21.20 | 0.694 | 18.595 |
| 300 | 1.030 | 6.67 | 8.45 | 6.19 | 21.90 | 0.802 | 20.061 |
| 350 | 1.000 | 6.79 | 8.63 | 6.34 | 22.37 | 0.913 | 21.124 |
| 400 | 0.980 | 6.87 | 8.76 | 6.45 | 22.71 | 1.026 | 21.915 |
| 450 | 0.965 | 6.93 | 8.86 | 6.53 | 22.95 | 1.140 | 22.515 |
| 500 | 0.954 | 6.97 | 8.93 | 6.60 | 23.14 | 1.255 | 22.982 |
| 600 | 0.940 | 7.04 | 9.02 | 6.69 | 23.40 | 1.488 | 23.650 |
| 700 | 0.931 | 7.08 | 9.08 | 6.74 | 23.57 | 1.723 | 24.100 |
| 800 | 0.925 | 7.10 | 9.13 | 6.78 | 23.68 | 1.959 | 24.423 |
| 900 | 0.921 | 7.12 | 9.15 | 6.81 | 23.76 | 2.196 | 24.667 |
| 1000 | 0.918 | 7.14 | 9.18 | 6.83 | 23.82 | 2.434 | 24.860 |

Under 30 K the mesh is too coarse for the few modes that count.

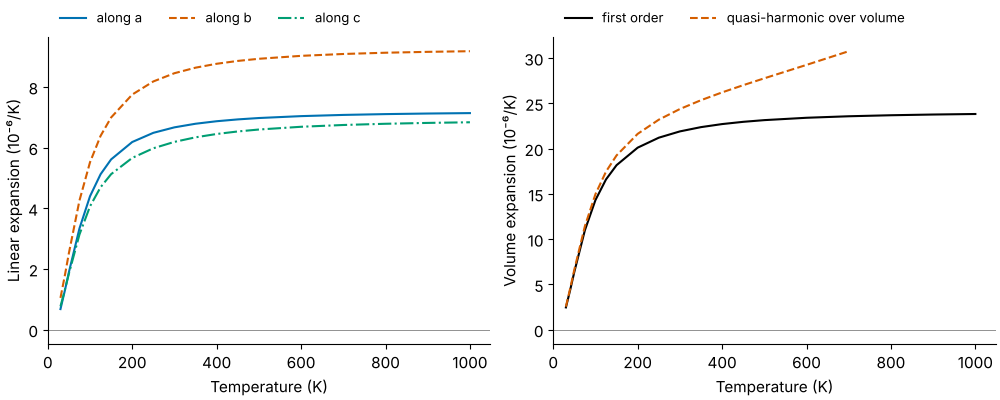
The coefficients of thermal expansion of S1518, along the conventional cell's axes to first order (left) and of its volume (right). The quasi-harmonic curve ends where its least free energy leaves the volumes in the fit, or at 1,000 K.

#### The quasi-harmonic approximation over volume

At each of these volumes the cell's shape and the atoms were relaxed in the static potential, and the phonons were calculated again. Energies are in meV per atom, the static one being measured from the static minimum.

| Change (%) | Volume (Å³/atom) | Static energy | Static pressure (GPa) | Lowest mode (THz) | Mean (THz) | Phonons' free energy at 0 K | 300 K | 600 K | 900 K | In the fit |
| --- | --- | --- | --- | --- | --- | --- | --- | --- | --- | --- |
| −3.5 | 12.826 | 6.58 | 4.769 | 0.72i | 9.941 | 61.67 | 31.41 | −60.41 | −189.56 | yes |
| −2.0 | 13.026 | 2.06 | 2.551 | 0.77i | 9.853 | 61.13 | 30.30 | −62.41 | −192.50 | yes |
| −1.0 | 13.159 | 0.50 | 1.222 | 0.80i | 9.797 | 60.78 | 29.54 | −63.80 | −194.54 | yes |
| 0.0 | 13.292 | 0.00 | 0.000 | 0.83i | 9.742 | 60.44 | 28.79 | −65.19 | −196.58 | yes |
| 1.0 | 13.425 | 0.47 | −1.122 | 0.85i | 9.688 | 60.10 | 28.00 | −66.65 | −198.74 | yes |
| 2.0 | 13.557 | 1.84 | −2.150 | 0.88i | 9.636 | 59.77 | 27.19 | −68.16 | −200.98 | yes |
| 3.5 | 13.757 | 5.08 | −3.057 | 0.28i | 9.509 | 58.99 | 25.02 | −72.35 | −207.23 | no |
| 5.0 | 13.956 | 9.48 | −3.920 | 0.42i | 9.448 | 58.61 | 23.83 | −74.69 | −210.71 | no |
| 7.0 | 14.222 | 13.93 | −1.703 | 0.99i | 9.412 | 58.39 | 21.84 | −78.89 | −217.10 | no |
| 9.5 | 14.554 | 14.90 | −0.662 | 1.62i | 9.459 | 58.68 | 21.06 | −80.84 | −220.15 | no |

Modes that are imaginary or under 0.1 THz are left out of the sums, and take their entropy with them. So the fit uses the longest run of volumes round the static one in which a real lowest mode keeps a third of its frequency, the share that is left out changes by under 0.05%, the cell relaxed, and the results lie on smooth curves.

The static energy is fitted by a third-order Birch–Murnaghan curve, which gives the calculated pressures within 0.01 GPa, and the phonons' free energy by a parabola, which misses it at 300 K by at most 0.008 meV per atom. Their sum F is least at the equilibrium volume. There B = V·∂²F/∂V², α = (∂s/∂V)/B with s the entropy, and Cp = Cv + T·V·B·α².

| T (K) | Volume (Å³/atom) | B (GPa) | α volume (10⁻⁶/K) | The same to first order | Cp (J/(K mol of atoms)) |
| --- | --- | --- | --- | --- | --- |
| 0 | 13.3382 | 115.0 | 0.0 | 0.0 | 0.000 |
| 50 | 13.3396 | 114.8 | 6.6 | 6.4 | 3.389 |
| 75 | 13.3427 | 114.4 | 11.4 | 11.0 | 6.411 |
| 100 | 13.3471 | 113.9 | 15.0 | 14.3 | 9.205 |
| 125 | 13.3526 | 113.3 | 17.5 | 16.6 | 11.592 |
| 150 | 13.3588 | 112.6 | 19.2 | 18.2 | 13.575 |
| 200 | 13.3725 | 111.2 | 21.6 | 20.1 | 16.566 |
| 250 | 13.3875 | 109.6 | 23.2 | 21.2 | 18.637 |
| 300 | 13.4034 | 108.1 | 24.4 | 21.9 | 20.107 |
| 350 | 13.4201 | 106.5 | 25.3 | 22.4 | 21.178 |
| 400 | 13.4374 | 104.9 | 26.2 | 22.7 | 21.976 |
| 450 | 13.4553 | 103.3 | 27.0 | 23.0 | 22.588 |
| 500 | 13.4738 | 101.6 | 27.8 | 23.1 | 23.067 |
| 600 | 13.5122 | 98.3 | 29.2 | 23.4 | 23.768 |
| 700 | 13.5527 | 94.9 | 30.8 | 23.6 | 24.262 |

By 800 K the least free energy has left the volumes in the fit, and no value is given.

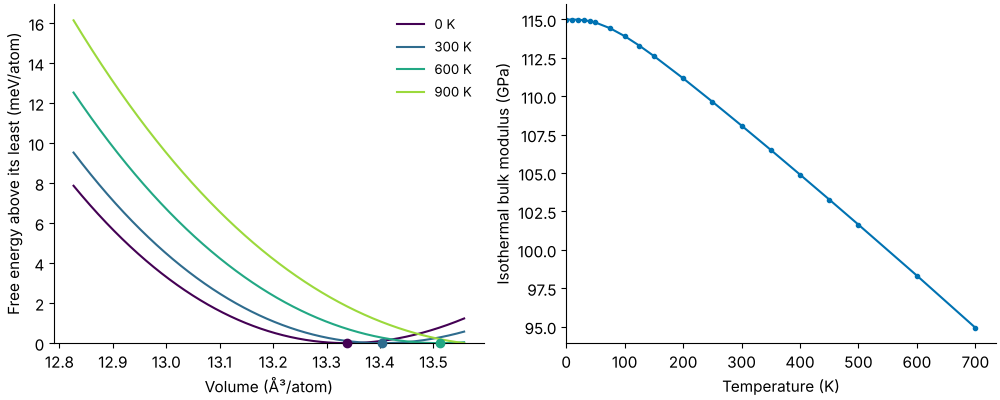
The fitted quasi-harmonic free energy of S1518 against volume, each curve measured from its own lowest value, with a dot on each minimum that lies inside the range (left). The bulk modulus is the curvature at the minimum (right).

#### Error bars

The first-order calculation was repeated with a supercell of 1260 atoms, a mesh of 6×6×6 and strains of ±1.0%. Its lowest mode is 0.22 THz. At 300 K the two runs give the following.

| Run | α along a (10⁻⁶/K) | along b | along c | α volume | γ = αBV/Cv | Static B (GPa) | Cp (J/(K mol of atoms)) | Entropy (J/(K mol of atoms)) |
| --- | --- | --- | --- | --- | --- | --- | --- | --- |
| Main | 6.67 | 8.45 | 6.19 | 21.90 | 1.03 | 117.10 | 20.06 | 21.96 |
| Repeated | 6.35 | 9.22 | 6.17 | 22.10 | 1.04 | 117.20 | 20.07 | 21.98 |

The fit over volume was repeated without an outer volume.

| Fit | B (GPa) | α volume (10⁻⁶/K) |
| --- | --- | --- |
| All volumes | 108.09 | 24.37 |
| Without the smallest | 107.64 | 24.54 |
| Without the largest | 108.47 | 24.06 |

The potential was tested against r²SCAN+rVV10 in a cell of 30 atoms of S1518, at rest and with every atom moved at random by about 0.06 Å along each axis, one way and then the opposite way. The part of the forces that changes sign is harmonic, and the part that keeps its sign is anharmonic.

| Part | DFT's rms force (eV/Å) | The potential's over DFT's, by least squares | Rms miss |
| --- | --- | --- | --- |
| Harmonic | 1.2101 | 1.00 | 3% |
| Anharmonic | 0.4879 | 1.01 | 3% |

Scaling each set of constants to match DFT gives a further row. The expansion goes as the cubic constants over the square of the harmonic ones, γ as their plain ratio, B as the harmonic ones, and the entropy as −1.5R times their logarithm.

| Value | Source | Arithmetic | Change |
| --- | --- | --- | --- |
| Volume expansion, first order (10⁻⁶/K) | supercell, mesh and strain | 22.10 − 21.90 | 0.20 |
| Volume expansion, first order (10⁻⁶/K) | the two theories | 24.37 − 21.90 | 2.47 |
| Volume expansion, first order (10⁻⁶/K) | the potential against DFT | 21.90 × (1.00²/1.01 − 1) | −0.22 |
| Volume expansion, quasi-harmonic over volume (10⁻⁶/K) | the two theories | 21.90 − 24.37 | −2.47 |
| Volume expansion, quasi-harmonic over volume (10⁻⁶/K) | the fit's range | 24.06 − 24.37 | −0.31 |
| Volume expansion, quasi-harmonic over volume (10⁻⁶/K) | the potential against DFT | 24.37 × (1.00²/1.01 − 1) | −0.24 |
| Grüneisen parameter, αBV/Cv | supercell, mesh and strain | 1.04 − 1.03 | 0.01 |
| Grüneisen parameter, αBV/Cv | the two theories | 2.47 × 0.0470, which is BV/Cv in 10⁶ K | 0.12 |
| Grüneisen parameter, αBV/Cv | the potential against DFT | 1.03 × (1.00/1.01 − 1) | −0.01 |
| Cp (J/(K mol of atoms)) | supercell, mesh and strain | 20.07 − 20.06 | 0.01 |
| Cp (J/(K mol of atoms)) | the expansion's bar | 2 × 2.49/21.90 × 0.14, which is Cp − Cv | 0.03 |
| Vibrational entropy (J/(K mol of atoms)) | supercell, mesh and strain | 21.98 − 21.96 | 0.02 |
| Vibrational entropy (J/(K mol of atoms)) | the potential against DFT | 1.5R × ln 1.00 | 0.00 |
| Static bulk modulus (GPa) | supercell, mesh and strain | 117.20 − 117.10 | 0.10 |
| Static bulk modulus (GPa) | the potential against DFT | 117.10 × (1/1.00 − 1) | 0.00 |
| Bulk modulus, quasi-harmonic over volume (GPa) | the fit's range | 107.64 − 108.09 | −0.45 |
| Bulk modulus, quasi-harmonic over volume (GPa) | the potential against DFT | 108.09 × (1/1.00 − 1) | 0.00 |

A value's bar is the root of the sum of the squares of its changes, and at least one in the last place that is printed.

### The polymorph's values

| At 300 K | Value | Error bar | The bar covers |
| --- | --- | --- | --- |
| Volume expansion, first order (10⁻⁶/K) | 21.9 | ±2.5 | supercell, mesh and strain; the two theories; the potential against DFT |
| Volume expansion, quasi-harmonic over volume (10⁻⁶/K) | 24.4 | ±2.5 | the two theories; the fit's range; the potential against DFT |
| Grüneisen parameter, αBV/Cv | 1.03 | ±0.12 | supercell, mesh and strain; the two theories; the potential against DFT |
| Cp (J/(K mol of atoms)) | 20.06 | ±0.03 | supercell, mesh and strain; the expansion's bar |
| Vibrational entropy (J/(K mol of atoms)) | 21.96 | ±0.02 | supercell, mesh and strain; the potential against DFT |
| Static bulk modulus (GPa) | 117.1 | ±0.1 | supercell, mesh and strain; the potential against DFT |
| Bulk modulus, quasi-harmonic over volume (GPa) | 108.1 | ±0.5 | the fit's range; the potential against DFT |
| Cp (J/(g K)) | 0.400 | ±0.001 | supercell, mesh and strain; the expansion's bar |
| Debye temperature of the hot limit, from the mean square frequency (K) | 715 | not calculated | nothing |

The linear expansion of S1518 at 300 K, to first order and in 10⁻⁶/K, is:

| Run | Along a | Along b | Along c | Least principal value | Middle | Greatest |
| --- | --- | --- | --- | --- | --- | --- |
| Main | 6.7 | 8.5 | 6.2 | 5.8 | 7.7 | 8.5 |
| Repeated with other settings | 6.3 | 9.2 | 6.2 | 5.9 | 7.0 | 9.2 |

No bar covers anharmonicity beyond the quasi-harmonic level or the functional's error. The test against DFT enters only as overall ratios of the forces in a fixed cell, and strains nothing, so the potential's error can be far over these bars, most of all in the bulk modulus. In the learned potential S1518 doesn't keep DFT's structure (Cm). Relaxed and then shaken, it falls by a further 0.7 meV per atom to a distorted one (P1), and its phonons are those of that structure. With the force constants interpolated between the supercell's own wave vectors, S1518 has imaginary modes down to 0.88i THz, which are left out of any sum that meets them. At q = (−5/23, 3/23, 2/23) in the conventional cell's reciprocal axes, interpolation gives 0.88i THz, and a supercell that holds that wave vector gives 0.53 THz. So that mode is an artefact of the interpolation. False softness tends to overstate the atoms' thermal motion, and makes other values that hang on the lowest modes less sure. No separate long-range electric term is added to the phonons, so the splitting of longitudinal from transverse optical modes is missing at Γ and rough near it. Values above room temperature assume that the phase survives.

## Powder patterns and thermal motion of polymorph S1518

DFT here is VASP in r²SCAN+rVV10.

The phonons here are calculated in the learned interatomic potential that was used for the structure search.

A powder pattern is how a laboratory would recognise the phase. The lines' places follow from the cell by Bragg's law, λ = 2d sin θ, and their strengths from the structure factor F = Σ f·exp(−2π² g·U·g)·exp(2πi g·r), summed over the atoms. Here g is the reciprocal vector of length 1/d, r an atom's place, U its tensor of mean square displacements, and f its scattering strength. For X-rays f starts at the atomic number and falls with sin θ/λ, and for neutrons it's a fixed length, which doesn't grow with the atomic number. Both come from standard tables for neutral, natural atoms. The wavelength is set to λ = 1.5406 Å (copper Kα₁) throughout.

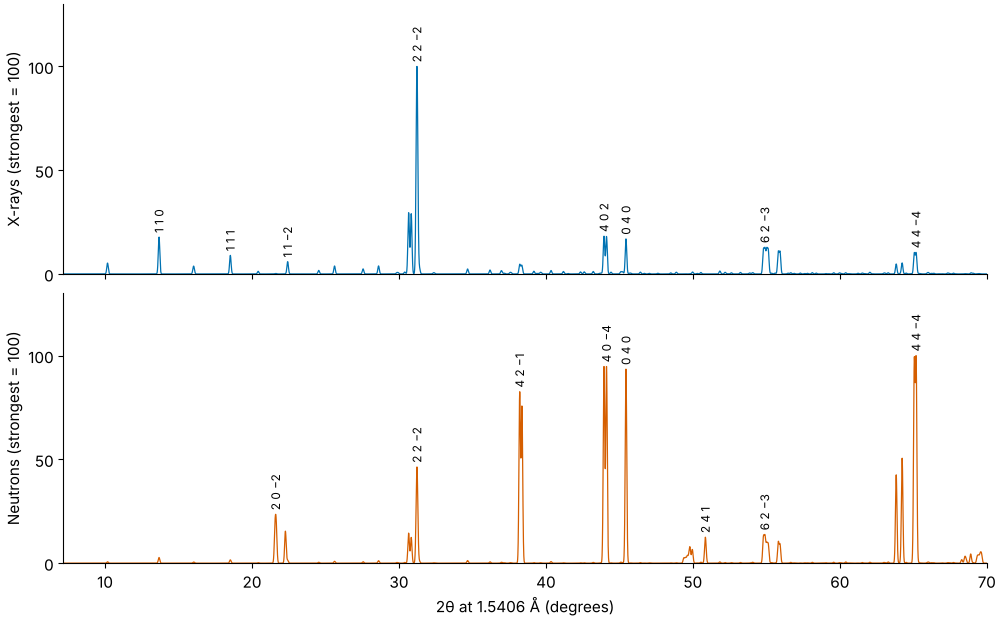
The calculated powder pattern of S1518, for X-rays (top) and neutrons (bottom). Lines are given a full width of 0.12°, and some strong peaks are labelled, in the conventional cell of S1518, by the reflection that adds the most at their top.

### Polymorph S1518

DFT's static cell, in Cm, has a = 11.628, b = 7.952 and c = 9.136 Å, with α = 90.0°, β = 108.4° and γ = 90.0°. The thermal strain comes from the learned potential's phonons in twelve strained cells. To first order it is the elastic compliance times Σ E·γ/V, where E is a mode's energy with its zero-point part, γ its Grüneisen tensor and V the volume. At 300 K that gives 0.24%, 0.31% and 0.24% along a, b and c. The cell then has a = 11.656, b = 7.977 and c = 9.158 Å, with α = 90.0°, β = 108.3° and γ = 90.0°, which is 0.8% larger in volume. The fractional coordinates are left as DFT's.

#### Thermal motion

An atom of mass m has U = Σ E·e·e*/(m·ω²), averaged over the mesh's wave vectors and summed over the branches, where E is a mode's energy with its zero-point part and e the atom's part of its eigenvector. These come from the learned potential's harmonic phonons, on a mesh of 8×10×6. A finite mesh misses a little of the longest waves' motion. At 300 K the distinct sites have the following, in Å², with B = 8π²U for the mean.

| Element and Wyckoff letter | x | y | z | Least U | Middle | Greatest | Mean U | B |
| --- | --- | --- | --- | --- | --- | --- | --- | --- |
| O b | 0.5703 | 0.2539 | 0.3212 | 0.0043 | 0.0072 | 0.0080 | 0.0065 | 0.51 |
| O b | 0.3213 | 0.7520 | 0.3302 | 0.0042 | 0.0076 | 0.0077 | 0.0065 | 0.51 |
| O a | 0.9035 | 0.0000 | 0.1587 | 0.0044 | 0.0071 | 0.0078 | 0.0064 | 0.51 |
| O a | 0.7383 | 0.0000 | 0.4955 | 0.0045 | 0.0071 | 0.0073 | 0.0063 | 0.50 |
| O b | 0.7373 | 0.7452 | 0.9901 | 0.0043 | 0.0076 | 0.0079 | 0.0066 | 0.52 |
| O b | 0.4880 | 0.2510 | 0.9958 | 0.0041 | 0.0072 | 0.0083 | 0.0065 | 0.52 |
| O a | 0.5712 | 0.0000 | 0.8285 | 0.0044 | 0.0073 | 0.0076 | 0.0065 | 0.51 |
| O a | 0.4013 | 0.0000 | 0.1571 | 0.0044 | 0.0075 | 0.0080 | 0.0066 | 0.52 |
| O b | 0.4026 | 0.7515 | 0.6578 | 0.0044 | 0.0070 | 0.0075 | 0.0063 | 0.50 |
| O b | 0.6571 | 0.7467 | 0.6667 | 0.0041 | 0.0070 | 0.0080 | 0.0064 | 0.50 |
| O a | 0.2356 | 0.0000 | 0.4943 | 0.0042 | 0.0069 | 0.0084 | 0.0065 | 0.52 |
| O a | 0.0705 | 0.0000 | 0.8292 | 0.0042 | 0.0073 | 0.0078 | 0.0064 | 0.51 |
| K a | 0.3340 | 0.0000 | 0.8275 | 0.0080 | 0.0081 | 0.0083 | 0.0081 | 0.64 |
| K a | 0.1667 | 0.0000 | 0.1613 | 0.0079 | 0.0083 | 0.0083 | 0.0082 | 0.64 |
| Rb a | 0.8297 | 0.0000 | 0.8270 | 0.0056 | 0.0057 | 0.0058 | 0.0057 | 0.45 |
| Rb a | 0.9964 | 0.0000 | 0.4940 | 0.0055 | 0.0059 | 0.0059 | 0.0057 | 0.45 |
| Nb b | 0.4246 | 0.2491 | 0.1596 | 0.0031 | 0.0035 | 0.0035 | 0.0034 | 0.26 |
| Nb b | 0.5913 | 0.7488 | 0.8291 | 0.0030 | 0.0034 | 0.0035 | 0.0033 | 0.26 |
| Nb b | 0.2581 | 0.7521 | 0.4947 | 0.0031 | 0.0034 | 0.0036 | 0.0033 | 0.26 |
| Tl a | 0.6687 | 0.0000 | 0.1619 | 0.0074 | 0.0077 | 0.0077 | 0.0076 | 0.60 |
| Tl a | 0.5027 | 0.0000 | 0.4945 | 0.0074 | 0.0077 | 0.0078 | 0.0077 | 0.60 |

| T (K) | Mean U of O | Mean U of K | Mean U of Rb | Mean U of Nb | Mean U of Tl |
| --- | --- | --- | --- | --- | --- |
| 0 | 0.0032 | 0.0027 | 0.0015 | 0.0010 | 0.0012 |
| 100 | 0.0037 | 0.0035 | 0.0023 | 0.0014 | 0.0027 |
| 200 | 0.0049 | 0.0057 | 0.0039 | 0.0023 | 0.0051 |
| 300 | 0.0065 | 0.0082 | 0.0057 | 0.0033 | 0.0076 |
| 400 | 0.0082 | 0.0107 | 0.0075 | 0.0044 | 0.0101 |
| 600 | 0.0118 | 0.0158 | 0.0112 | 0.0065 | 0.0151 |
| 900 | 0.0173 | 0.0235 | 0.0167 | 0.0096 | 0.0226 |

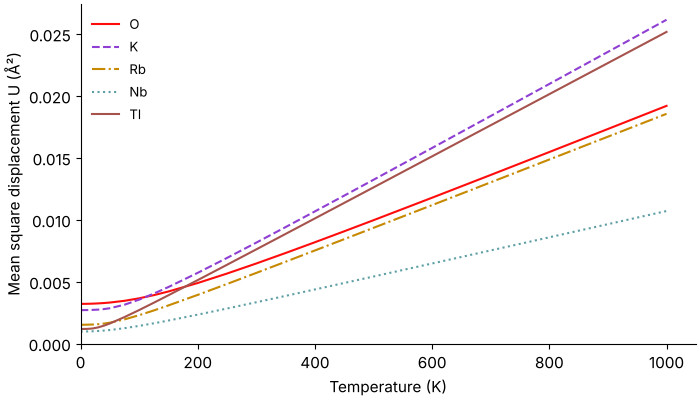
The harmonic mean square displacement along one direction in S1518, averaged over directions and over each element's atoms. What remains at 0 K is zero-point motion.

#### The strongest X-ray line, worked through

For 2 2 1, d = 2.8648 Å, so 2θ = 31.20° and sin θ/λ = 0.1745 per Å. Each element's sum is over its atoms in the calculated cell of 30, and holds their phases and thermal factors.

| Element | f (electrons) | Sum, real part | Imaginary part |
| --- | --- | --- | --- |
| O | 6.06 | 5.724 | −1.644 |
| K | 14.50 | −1.960 | 0.059 |
| Rb | 30.55 | −1.965 | 0.165 |
| Nb | 33.58 | −5.937 | −0.390 |
| Tl | 70.87 | −1.964 | 0.005 |

Adding f times each sum gives |F| = 392.7 electrons. The line's strength is |F|² times the number of equivalent reflections, 4, times the Lorentz and polarisation factor (1 + cos²2θ)/(sin²θ·cos θ) = 24.9. Neutrons have the same form without the factor 1 + cos²2θ.

#### Lines

From 2θ = 3.1° to 70°, 79 distinct reflections reach 1% of the strongest for X-rays or for neutrons. Reflections that overlap are listed apart.

| h k l | d (Å) | 2θ (°) | Equivalents | X-ray F (electrons) | X-ray strength (strongest = 100) | Neutron F (fm) | Neutron strength (strongest = 100) |
| --- | --- | --- | --- | --- | --- | --- | --- |
| 0 0 1 | 8.6927 | 10.17 | 2 | 53.3 | 9.3 | 3.6 | 0.7 |
| 1 1 0 | 6.4711 | 13.67 | 4 | 93.5 | 31.5 | 6.9 | 2.9 |
| 2 0 0 | 5.5319 | 16.01 | 2 | 51.2 | 3.4 | 3.3 | 0.2 |
| 2 0 −1 | 5.5195 | 16.04 | 2 | 53.4 | 3.7 | 4.1 | 0.4 |
| 1 1 1 | 4.7858 | 18.52 | 4 | 90.5 | 15.9 | 7.1 | 1.7 |
| 0 0 2 | 4.3464 | 20.42 | 2 | 53.2 | 2.2 | 4.5 | 0.3 |
| 2 0 1 | 4.1170 | 21.57 | 2 | 19.8 | 0.3 | 37.5 | 17.1 |
| 2 0 −2 | 4.1017 | 21.65 | 2 | 20.5 | 0.3 | 37.5 | 17.0 |
| 0 2 0 | 3.9883 | 22.27 | 2 | 12.0 | 0.1 | 37.7 | 16.2 |
| 1 1 −2 | 3.9614 | 22.43 | 4 | 89.8 | 10.5 | 7.9 | 1.4 |
| 0 2 1 | 3.6249 | 24.54 | 4 | 52.9 | 3.0 | 4.9 | 0.5 |
| 3 1 −1 | 3.4747 | 25.62 | 4 | 83.0 | 6.8 | 7.3 | 0.9 |
| 2 2 0 | 3.2355 | 27.55 | 4 | 49.5 | 2.1 | 4.3 | 0.3 |
| 2 2 −1 | 3.2331 | 27.57 | 4 | 52.6 | 2.3 | 5.4 | 0.4 |
| 3 1 −2 | 3.1175 | 28.61 | 4 | 93.7 | 6.9 | 9.4 | 1.3 |
| 2 0 2 | 2.9909 | 29.85 | 2 | 55.4 | 1.1 | 6.8 | 0.3 |
| 0 2 2 | 2.9385 | 30.39 | 4 | 48.4 | 1.6 | 5.3 | 0.3 |
| 4 0 −1 | 2.9139 | 30.66 | 2 | 394.1 | 52.3 | 49.6 | 15.2 |
| 0 0 3 | 2.8976 | 30.83 | 2 | 392.9 | 51.3 | 46.1 | 13.0 |
| 2 2 1 | 2.8648 | 31.20 | 4 | 392.7 | 100.0 | 48.3 | 27.9 |
| 3 1 1 | 2.8619 | 31.23 | 4 | 92.4 | 5.5 | 9.3 | 1.0 |
| 2 2 −2 | 2.8598 | 31.25 | 4 | 392.4 | 99.5 | 48.0 | 27.5 |
| 1 1 −3 | 2.8473 | 31.39 | 4 | 86.9 | 4.8 | 8.8 | 0.9 |
| 1 3 0 | 2.5854 | 34.67 | 4 | 90.8 | 4.3 | 11.5 | 1.3 |
| 1 1 3 | 2.4797 | 36.20 | 4 | 84.5 | 3.4 | 8.6 | 0.7 |
| 1 3 1 | 2.4297 | 36.97 | 4 | 77.9 | 2.7 | 6.8 | 0.4 |
| 4 2 −1 | 2.3532 | 38.22 | 4 | 136.4 | 7.7 | 102.2 | 86.1 |
| 3 1 2 | 2.3477 | 38.31 | 4 | 75.5 | 2.4 | 5.7 | 0.3 |
| 0 2 3 | 2.3441 | 38.37 | 4 | 121.3 | 6.1 | 98.0 | 78.6 |
| 1 3 −2 | 2.2976 | 39.18 | 4 | 76.5 | 2.3 | 6.0 | 0.3 |
| 5 1 −1 | 2.2336 | 40.35 | 4 | 89.1 | 2.9 | 10.3 | 0.8 |
| 3 3 −1 | 2.1899 | 41.19 | 4 | 77.0 | 2.1 | 4.9 | 0.2 |
| 5 1 0 | 2.1324 | 42.35 | 4 | 72.1 | 1.7 | 5.2 | 0.2 |
| 3 1 −4 | 2.1203 | 42.61 | 4 | 73.6 | 1.8 | 5.4 | 0.2 |
| 3 3 −2 | 2.0916 | 43.22 | 4 | 81.3 | 2.1 | 7.4 | 0.4 |
| 4 0 2 | 2.0585 | 43.95 | 2 | 459.3 | 32.2 | 175.9 | 99.4 |
| 4 0 −4 | 2.0509 | 44.12 | 2 | 459.8 | 31.9 | 176.6 | 99.5 |
| 5 1 −3 | 2.0376 | 44.43 | 4 | 71.5 | 1.5 | 5.2 | 0.2 |
| 3 3 1 | 2.0089 | 45.10 | 4 | 81.8 | 1.9 | 9.0 | 0.5 |
| 1 3 −3 | 2.0038 | 45.22 | 4 | 80.1 | 1.8 | 6.1 | 0.2 |
| 0 4 0 | 1.9942 | 45.45 | 2 | 460.3 | 30.0 | 180.2 | 98.4 |
| 1 1 4 | 1.9544 | 46.42 | 4 | 76.1 | 1.6 | 6.9 | 0.3 |
| 1 3 3 | 1.8622 | 48.87 | 4 | 78.5 | 1.5 | 6.0 | 0.2 |
| 6 0 0 | 1.8440 | 49.38 | 2 | 33.2 | 0.1 | 31.3 | 2.6 |
| 6 0 −3 | 1.8398 | 49.50 | 2 | 33.9 | 0.1 | 31.5 | 2.6 |
| 2 0 4 | 1.8357 | 49.62 | 2 | 4.7 | 0.0 | 36.8 | 3.5 |
| 2 0 −5 | 1.8316 | 49.74 | 2 | 6.8 | 0.0 | 37.0 | 3.6 |
| 4 2 2 | 1.8293 | 49.81 | 4 | 23.4 | 0.1 | 35.3 | 6.5 |
| 4 2 −4 | 1.8240 | 49.96 | 4 | 25.2 | 0.1 | 35.6 | 6.5 |
| 5 1 −4 | 1.8234 | 49.98 | 4 | 81.9 | 1.5 | 8.5 | 0.4 |
| 3 3 2 | 1.8044 | 50.54 | 4 | 75.4 | 1.3 | 10.0 | 0.5 |
| 2 4 1 | 1.7948 | 50.83 | 4 | 12.9 | 0.0 | 37.5 | 7.0 |
| 2 4 −2 | 1.7936 | 50.87 | 4 | 13.6 | 0.0 | 37.3 | 7.0 |
| 3 1 −5 | 1.7625 | 51.83 | 4 | 79.4 | 1.3 | 8.3 | 0.3 |
| 1 1 −5 | 1.7623 | 51.84 | 4 | 74.7 | 1.2 | 7.7 | 0.3 |
| 5 3 −1 | 1.7511 | 52.19 | 4 | 82.3 | 1.4 | 7.9 | 0.3 |
| 5 1 2 | 1.7193 | 53.24 | 4 | 80.4 | 1.3 | 8.5 | 0.3 |
| 3 3 −4 | 1.6949 | 54.06 | 4 | 73.9 | 1.0 | 9.8 | 0.4 |
| 6 2 0 | 1.6739 | 54.80 | 4 | 324.6 | 19.5 | 53.2 | 12.5 |
| 6 2 −3 | 1.6708 | 54.91 | 4 | 324.5 | 19.4 | 53.1 | 12.5 |
| 2 2 4 | 1.6675 | 55.03 | 4 | 322.7 | 19.1 | 44.8 | 8.9 |
| 2 2 −5 | 1.6646 | 55.13 | 4 | 322.7 | 19.0 | 45.0 | 8.9 |
| 4 4 −1 | 1.6459 | 55.81 | 4 | 322.0 | 18.4 | 49.2 | 10.4 |
| 0 4 3 | 1.6427 | 55.93 | 4 | 321.7 | 18.3 | 46.1 | 9.1 |
| 3 1 4 | 1.6233 | 56.66 | 4 | 78.6 | 1.1 | 9.7 | 0.4 |
| 7 1 −3 | 1.5858 | 58.12 | 4 | 82.6 | 1.1 | 10.1 | 0.4 |
| 7 1 0 | 1.5505 | 59.58 | 4 | 82.4 | 1.0 | 10.7 | 0.4 |
| 8 0 −2 | 1.4570 | 63.84 | 2 | 360.0 | 8.5 | 159.6 | 44.8 |
| 0 0 6 | 1.4488 | 64.24 | 2 | 380.5 | 9.4 | 174.8 | 53.2 |
| 4 4 2 | 1.4324 | 65.06 | 4 | 371.8 | 17.4 | 170.6 | 99.5 |
| 4 4 −4 | 1.4299 | 65.19 | 4 | 372.3 | 17.4 | 171.2 | 100.0 |
| 6 0 3 | 1.3723 | 68.29 | 2 | 35.2 | 0.1 | 33.4 | 1.8 |
| 8 2 −2 | 1.3686 | 68.50 | 4 | 44.6 | 0.2 | 29.8 | 2.8 |
| 6 0 −6 | 1.3672 | 68.58 | 2 | 36.8 | 0.1 | 33.6 | 1.8 |
| 0 2 6 | 1.3617 | 68.90 | 4 | 1.6 | 0.0 | 36.7 | 4.3 |
| 6 4 0 | 1.3540 | 69.35 | 4 | 30.5 | 0.1 | 31.2 | 3.1 |
| 6 4 −3 | 1.3524 | 69.44 | 4 | 31.0 | 0.1 | 31.6 | 3.1 |
| 2 4 4 | 1.3506 | 69.55 | 4 | 5.7 | 0.0 | 36.5 | 4.2 |
| 2 4 −5 | 1.3491 | 69.64 | 4 | 7.3 | 0.0 | 36.9 | 4.2 |

### Limits

Texture, absorption, anomalous scattering and diffuse scattering are left out. In the learned potential S1518 doesn't keep DFT's structure (Cm). Relaxed and then shaken, it falls by a further 0.7 meV per atom to a distorted one (P1), and its phonons are those of that structure. With the force constants interpolated between the supercell's own wave vectors, S1518 has imaginary modes down to 0.88i THz, which are left out of any sum that meets them. At q = (−5/23, 3/23, 2/23) in the conventional cell's reciprocal axes, interpolation gives 0.88i THz, and a supercell that holds that wave vector gives 0.53 THz. So that mode is an artefact of the interpolation. False softness tends to overstate the atoms' thermal motion, and makes other values that hang on the lowest modes less sure. No separate long-range electric term is added to the phonons, so the splitting of longitudinal from transverse optical modes is missing at Γ and rough near it.

## Local structure and the atoms' vibrations of polymorph S1518

The phonons here are calculated in the learned interatomic potential that was used for the structure search.

Total scattering and X-ray absorption fine structure see distances between atoms, blurred by vibration. Neighbours tend to move together, so the blur is less than their separate motions would give. For two atoms joined by the unit vector d, the mean square relative displacement is σ² = d·U₁·d + d·U₂·d − 2⟨(d·u₁)(d·u₂)⟩, where U is an atom's own mean square displacement and the last term is summed over all the phonons with their phases.

### Polymorph S1518

The phonons are the learned potential's, from a supercell of 3060 atoms and a mesh of 8×10×6 wave vectors. Distances are those of its static structure, with no thermal expansion.

#### Near contacts

Each row is a set of contacts that symmetry makes equal, in the first shell of its two elements. Two elements are listed if their shortest distance is within 1.25 times the larger of their nearest-neighbour distances. A shell ends at the widest gap in their distances that begins within 1.35 times the shortest. σ² is in Å². The last column is the share of the two atoms' separate motion at 300 K that their moving together removes.

| Pair | Length (Å) | In the primitive cell | σ² at 20 K | σ² at 100 K | σ² at 200 K | σ² at 300 K | σ² at 450 K | σ² at 600 K | Correlation |
| --- | --- | --- | --- | --- | --- | --- | --- | --- | --- |
| K–O | 2.748 | 1 | 0.0059 | 0.0065 | 0.0089 | 0.0121 | 0.0172 | 0.0225 | 21% |
| K–O | 2.750 | 1 | 0.0059 | 0.0066 | 0.0091 | 0.0123 | 0.0174 | 0.0228 | 21% |
| K–O | 2.750 | 1 | 0.0059 | 0.0065 | 0.0090 | 0.0121 | 0.0172 | 0.0225 | 21% |
| K–O | 2.751 | 1 | 0.0059 | 0.0065 | 0.0090 | 0.0122 | 0.0173 | 0.0226 | 21% |
| K–O | 2.757 | 1 | 0.0060 | 0.0067 | 0.0094 | 0.0127 | 0.0181 | 0.0237 | 20% |
| K–O | 2.759 | 1 | 0.0059 | 0.0066 | 0.0091 | 0.0123 | 0.0176 | 0.0230 | 21% |
| K–O | 2.829 | 1 | 0.0062 | 0.0070 | 0.0098 | 0.0134 | 0.0191 | 0.0251 | 18% |
| K–O | 2.830 | 1 | 0.0062 | 0.0070 | 0.0098 | 0.0134 | 0.0192 | 0.0251 | 16% |
| K–O | 2.836 | 1 | 0.0062 | 0.0070 | 0.0099 | 0.0135 | 0.0193 | 0.0252 | 19% |
| K–O | 2.837 | 1 | 0.0061 | 0.0069 | 0.0097 | 0.0132 | 0.0188 | 0.0246 | 17% |
| K–O | 2.842 | 1 | 0.0062 | 0.0070 | 0.0098 | 0.0134 | 0.0191 | 0.0251 | 19% |
| K–O | 2.843 | 1 | 0.0063 | 0.0070 | 0.0099 | 0.0136 | 0.0194 | 0.0254 | 17% |
| K–O | 2.847 | 1 | 0.0062 | 0.0070 | 0.0098 | 0.0134 | 0.0191 | 0.0250 | 17% |
| K–O | 2.847 | 1 | 0.0062 | 0.0070 | 0.0098 | 0.0134 | 0.0191 | 0.0251 | 16% |
| K–O | 2.856 | 1 | 0.0064 | 0.0072 | 0.0103 | 0.0141 | 0.0202 | 0.0265 | 18% |
| K–O | 2.859 | 1 | 0.0064 | 0.0072 | 0.0103 | 0.0141 | 0.0203 | 0.0265 | 15% |
| K–O | 2.859 | 1 | 0.0064 | 0.0072 | 0.0103 | 0.0141 | 0.0201 | 0.0264 | 15% |
| K–O | 2.866 | 1 | 0.0064 | 0.0073 | 0.0104 | 0.0143 | 0.0205 | 0.0269 | 17% |
| K–O | 2.948 | 1 | 0.0064 | 0.0073 | 0.0104 | 0.0143 | 0.0205 | 0.0269 | 10% |
| K–O | 2.953 | 1 | 0.0064 | 0.0073 | 0.0104 | 0.0142 | 0.0204 | 0.0268 | 9% |
| K–O | 2.959 | 1 | 0.0064 | 0.0073 | 0.0104 | 0.0143 | 0.0205 | 0.0269 | 9% |
| K–O | 2.959 | 1 | 0.0064 | 0.0073 | 0.0105 | 0.0143 | 0.0206 | 0.0270 | 9% |
| K–O | 2.982 | 1 | 0.0063 | 0.0072 | 0.0104 | 0.0142 | 0.0203 | 0.0267 | 8% |
| K–O | 2.988 | 1 | 0.0065 | 0.0074 | 0.0107 | 0.0147 | 0.0211 | 0.0277 | 7% |
| Rb–O | 2.780 | 1 | 0.0045 | 0.0050 | 0.0067 | 0.0090 | 0.0127 | 0.0166 | 27% |
| Rb–O | 2.784 | 1 | 0.0046 | 0.0050 | 0.0068 | 0.0091 | 0.0129 | 0.0168 | 28% |
| Rb–O | 2.787 | 1 | 0.0046 | 0.0050 | 0.0068 | 0.0091 | 0.0128 | 0.0167 | 27% |
| Rb–O | 2.789 | 1 | 0.0046 | 0.0050 | 0.0068 | 0.0091 | 0.0129 | 0.0168 | 27% |
| Rb–O | 2.793 | 1 | 0.0045 | 0.0050 | 0.0068 | 0.0091 | 0.0129 | 0.0168 | 26% |
| Rb–O | 2.801 | 1 | 0.0047 | 0.0052 | 0.0071 | 0.0095 | 0.0135 | 0.0176 | 26% |
| Rb–O | 2.846 | 1 | 0.0047 | 0.0053 | 0.0072 | 0.0097 | 0.0138 | 0.0180 | 24% |
| Rb–O | 2.850 | 1 | 0.0047 | 0.0052 | 0.0072 | 0.0096 | 0.0136 | 0.0178 | 24% |
| Rb–O | 2.858 | 1 | 0.0048 | 0.0054 | 0.0074 | 0.0100 | 0.0142 | 0.0186 | 26% |
| Rb–O | 2.861 | 1 | 0.0048 | 0.0054 | 0.0075 | 0.0101 | 0.0144 | 0.0188 | 24% |
| Rb–O | 2.861 | 1 | 0.0048 | 0.0054 | 0.0074 | 0.0100 | 0.0142 | 0.0185 | 24% |
| Rb–O | 2.863 | 1 | 0.0047 | 0.0053 | 0.0073 | 0.0099 | 0.0140 | 0.0183 | 26% |
| Rb–O | 2.864 | 1 | 0.0047 | 0.0053 | 0.0073 | 0.0098 | 0.0139 | 0.0182 | 26% |
| Rb–O | 2.869 | 1 | 0.0049 | 0.0055 | 0.0076 | 0.0103 | 0.0146 | 0.0191 | 24% |
| Rb–O | 2.872 | 1 | 0.0047 | 0.0053 | 0.0074 | 0.0100 | 0.0142 | 0.0185 | 22% |
| Rb–O | 2.873 | 1 | 0.0049 | 0.0055 | 0.0077 | 0.0104 | 0.0148 | 0.0193 | 26% |
| Rb–O | 2.875 | 1 | 0.0049 | 0.0055 | 0.0077 | 0.0104 | 0.0148 | 0.0194 | 24% |
| Rb–O | 2.881 | 1 | 0.0049 | 0.0056 | 0.0078 | 0.0106 | 0.0150 | 0.0197 | 22% |
| Rb–O | 2.927 | 1 | 0.0049 | 0.0055 | 0.0077 | 0.0104 | 0.0148 | 0.0193 | 18% |
| Rb–O | 2.938 | 1 | 0.0049 | 0.0056 | 0.0079 | 0.0107 | 0.0152 | 0.0199 | 18% |
| Rb–O | 2.949 | 1 | 0.0048 | 0.0055 | 0.0076 | 0.0103 | 0.0147 | 0.0192 | 15% |
| Rb–O | 2.963 | 1 | 0.0050 | 0.0057 | 0.0080 | 0.0109 | 0.0156 | 0.0204 | 16% |
| Rb–O | 2.965 | 1 | 0.0050 | 0.0057 | 0.0081 | 0.0110 | 0.0156 | 0.0205 | 15% |
| Rb–O | 2.968 | 1 | 0.0050 | 0.0057 | 0.0080 | 0.0109 | 0.0156 | 0.0204 | 15% |
| Nb–O | 1.867 | 1 | 0.0020 | 0.0020 | 0.0022 | 0.0025 | 0.0030 | 0.0037 | 68% |
| Nb–O | 1.868 | 1 | 0.0020 | 0.0021 | 0.0022 | 0.0025 | 0.0031 | 0.0038 | 68% |
| Nb–O | 1.870 | 1 | 0.0020 | 0.0021 | 0.0022 | 0.0025 | 0.0031 | 0.0038 | 68% |
| Nb–O | 1.872 | 1 | 0.0021 | 0.0021 | 0.0023 | 0.0026 | 0.0032 | 0.0039 | 67% |
| Nb–O | 1.872 | 1 | 0.0020 | 0.0021 | 0.0022 | 0.0025 | 0.0031 | 0.0038 | 66% |
| Nb–O | 1.872 | 1 | 0.0021 | 0.0021 | 0.0023 | 0.0025 | 0.0032 | 0.0039 | 68% |
| Nb–O | 1.874 | 1 | 0.0021 | 0.0021 | 0.0023 | 0.0026 | 0.0032 | 0.0039 | 68% |
| Nb–O | 1.874 | 1 | 0.0021 | 0.0021 | 0.0023 | 0.0026 | 0.0032 | 0.0040 | 67% |
| Nb–O | 1.875 | 1 | 0.0021 | 0.0021 | 0.0023 | 0.0026 | 0.0032 | 0.0040 | 68% |
| Nb–O | 1.875 | 1 | 0.0021 | 0.0021 | 0.0023 | 0.0026 | 0.0032 | 0.0040 | 65% |
| Nb–O | 1.876 | 1 | 0.0021 | 0.0021 | 0.0023 | 0.0026 | 0.0033 | 0.0040 | 67% |
| Nb–O | 1.878 | 1 | 0.0021 | 0.0021 | 0.0023 | 0.0026 | 0.0033 | 0.0040 | 67% |
| Nb–O | 1.878 | 1 | 0.0021 | 0.0021 | 0.0023 | 0.0026 | 0.0033 | 0.0040 | 65% |
| Nb–O | 1.879 | 1 | 0.0021 | 0.0021 | 0.0023 | 0.0027 | 0.0033 | 0.0041 | 66% |
| Nb–O | 1.879 | 1 | 0.0021 | 0.0022 | 0.0023 | 0.0027 | 0.0033 | 0.0041 | 64% |
| Nb–O | 1.879 | 1 | 0.0021 | 0.0021 | 0.0023 | 0.0026 | 0.0033 | 0.0040 | 65% |
| Nb–O | 1.881 | 1 | 0.0021 | 0.0022 | 0.0023 | 0.0027 | 0.0033 | 0.0041 | 64% |
| Nb–O | 1.883 | 1 | 0.0021 | 0.0022 | 0.0024 | 0.0027 | 0.0034 | 0.0042 | 67% |
| Nb–O | 2.172 | 1 | 0.0029 | 0.0032 | 0.0042 | 0.0053 | 0.0073 | 0.0094 | 30% |
| Nb–O | 2.173 | 1 | 0.0030 | 0.0033 | 0.0042 | 0.0054 | 0.0074 | 0.0095 | 25% |
| Nb–O | 2.177 | 1 | 0.0030 | 0.0033 | 0.0042 | 0.0054 | 0.0074 | 0.0095 | 25% |
| Nb–O | 2.185 | 1 | 0.0030 | 0.0034 | 0.0044 | 0.0056 | 0.0077 | 0.0100 | 26% |
| Nb–O | 2.185 | 1 | 0.0030 | 0.0033 | 0.0042 | 0.0054 | 0.0074 | 0.0096 | 28% |
| Nb–O | 2.187 | 1 | 0.0030 | 0.0033 | 0.0043 | 0.0055 | 0.0076 | 0.0098 | 28% |
| Nb–O | 2.188 | 1 | 0.0030 | 0.0033 | 0.0042 | 0.0054 | 0.0074 | 0.0095 | 28% |
| Nb–O | 2.191 | 1 | 0.0030 | 0.0034 | 0.0044 | 0.0057 | 0.0078 | 0.0100 | 23% |
| Nb–O | 2.192 | 1 | 0.0031 | 0.0034 | 0.0045 | 0.0058 | 0.0080 | 0.0103 | 21% |
| Nb–O | 2.196 | 1 | 0.0031 | 0.0034 | 0.0044 | 0.0057 | 0.0079 | 0.0102 | 22% |
| Nb–O | 2.199 | 1 | 0.0030 | 0.0034 | 0.0044 | 0.0056 | 0.0078 | 0.0100 | 23% |
| Nb–O | 2.200 | 1 | 0.0031 | 0.0034 | 0.0044 | 0.0057 | 0.0079 | 0.0102 | 24% |
| Nb–O | 2.200 | 1 | 0.0030 | 0.0034 | 0.0043 | 0.0056 | 0.0077 | 0.0099 | 26% |
| Nb–O | 2.200 | 1 | 0.0031 | 0.0035 | 0.0045 | 0.0059 | 0.0081 | 0.0104 | 23% |
| Nb–O | 2.203 | 1 | 0.0031 | 0.0034 | 0.0044 | 0.0058 | 0.0079 | 0.0102 | 24% |
| Nb–O | 2.208 | 1 | 0.0031 | 0.0035 | 0.0045 | 0.0059 | 0.0081 | 0.0105 | 25% |
| Nb–O | 2.209 | 1 | 0.0031 | 0.0034 | 0.0044 | 0.0058 | 0.0079 | 0.0102 | 25% |
| Nb–O | 2.218 | 1 | 0.0032 | 0.0036 | 0.0047 | 0.0061 | 0.0084 | 0.0109 | 22% |
| Tl–O | 2.751 | 1 | 0.0046 | 0.0058 | 0.0087 | 0.0120 | 0.0172 | 0.0227 | 18% |
| Tl–O | 2.753 | 1 | 0.0046 | 0.0058 | 0.0086 | 0.0118 | 0.0170 | 0.0223 | 19% |
| Tl–O | 2.767 | 1 | 0.0047 | 0.0060 | 0.0089 | 0.0124 | 0.0178 | 0.0234 | 19% |
| Tl–O | 2.774 | 1 | 0.0048 | 0.0061 | 0.0091 | 0.0126 | 0.0182 | 0.0239 | 18% |
| Tl–O | 2.777 | 1 | 0.0048 | 0.0061 | 0.0091 | 0.0126 | 0.0182 | 0.0239 | 17% |
| Tl–O | 2.779 | 1 | 0.0048 | 0.0061 | 0.0091 | 0.0126 | 0.0181 | 0.0239 | 18% |
| Tl–O | 2.863 | 1 | 0.0048 | 0.0061 | 0.0092 | 0.0128 | 0.0184 | 0.0242 | 20% |
| Tl–O | 2.864 | 1 | 0.0046 | 0.0060 | 0.0089 | 0.0124 | 0.0179 | 0.0235 | 17% |
| Tl–O | 2.866 | 1 | 0.0047 | 0.0060 | 0.0090 | 0.0125 | 0.0181 | 0.0237 | 18% |
| Tl–O | 2.866 | 1 | 0.0048 | 0.0061 | 0.0092 | 0.0127 | 0.0183 | 0.0241 | 16% |
| Tl–O | 2.868 | 1 | 0.0048 | 0.0061 | 0.0092 | 0.0128 | 0.0184 | 0.0242 | 19% |
| Tl–O | 2.870 | 1 | 0.0048 | 0.0062 | 0.0093 | 0.0129 | 0.0187 | 0.0245 | 16% |
| Tl–O | 2.874 | 1 | 0.0047 | 0.0060 | 0.0091 | 0.0126 | 0.0182 | 0.0239 | 17% |
| Tl–O | 2.882 | 1 | 0.0047 | 0.0060 | 0.0091 | 0.0126 | 0.0182 | 0.0239 | 19% |
| Tl–O | 2.886 | 1 | 0.0049 | 0.0063 | 0.0095 | 0.0132 | 0.0191 | 0.0251 | 17% |
| Tl–O | 2.893 | 1 | 0.0049 | 0.0063 | 0.0095 | 0.0132 | 0.0191 | 0.0251 | 18% |
| Tl–O | 2.895 | 1 | 0.0048 | 0.0063 | 0.0094 | 0.0131 | 0.0190 | 0.0250 | 16% |
| Tl–O | 2.898 | 1 | 0.0049 | 0.0063 | 0.0096 | 0.0134 | 0.0194 | 0.0255 | 15% |
| Tl–O | 2.990 | 1 | 0.0046 | 0.0060 | 0.0090 | 0.0125 | 0.0180 | 0.0236 | 13% |
| Tl–O | 2.997 | 1 | 0.0048 | 0.0062 | 0.0093 | 0.0129 | 0.0186 | 0.0244 | 12% |
| Tl–O | 2.998 | 1 | 0.0046 | 0.0060 | 0.0090 | 0.0125 | 0.0180 | 0.0236 | 13% |
| Tl–O | 3.008 | 1 | 0.0048 | 0.0062 | 0.0093 | 0.0129 | 0.0187 | 0.0246 | 13% |
| Tl–O | 3.011 | 1 | 0.0046 | 0.0060 | 0.0090 | 0.0124 | 0.0179 | 0.0235 | 12% |
| Tl–O | 3.014 | 1 | 0.0046 | 0.0060 | 0.0090 | 0.0125 | 0.0181 | 0.0238 | 12% |
| K–Nb | 3.422 | 1 | 0.0032 | 0.0038 | 0.0058 | 0.0082 | 0.0119 | 0.0156 | 23% |
| K–Nb | 3.422 | 1 | 0.0032 | 0.0038 | 0.0058 | 0.0081 | 0.0118 | 0.0155 | 23% |
| K–Nb | 3.454 | 1 | 0.0033 | 0.0039 | 0.0059 | 0.0083 | 0.0120 | 0.0158 | 27% |
| K–Nb | 3.457 | 1 | 0.0033 | 0.0039 | 0.0059 | 0.0083 | 0.0120 | 0.0159 | 29% |
| K–Nb | 3.460 | 1 | 0.0033 | 0.0039 | 0.0059 | 0.0083 | 0.0121 | 0.0160 | 27% |
| K–Nb | 3.462 | 1 | 0.0033 | 0.0039 | 0.0060 | 0.0084 | 0.0122 | 0.0161 | 29% |
| K–Nb | 3.469 | 1 | 0.0033 | 0.0039 | 0.0060 | 0.0084 | 0.0123 | 0.0161 | 30% |
| K–Nb | 3.477 | 1 | 0.0033 | 0.0039 | 0.0060 | 0.0085 | 0.0123 | 0.0162 | 30% |
| K–Nb | 3.528 | 1 | 0.0033 | 0.0040 | 0.0061 | 0.0086 | 0.0125 | 0.0164 | 27% |
| K–Nb | 3.528 | 1 | 0.0033 | 0.0040 | 0.0061 | 0.0086 | 0.0124 | 0.0164 | 25% |
| K–Nb | 3.528 | 1 | 0.0033 | 0.0040 | 0.0061 | 0.0086 | 0.0125 | 0.0165 | 27% |
| K–Nb | 3.530 | 1 | 0.0033 | 0.0040 | 0.0061 | 0.0085 | 0.0124 | 0.0163 | 25% |
| K–Nb | 3.532 | 1 | 0.0033 | 0.0040 | 0.0062 | 0.0087 | 0.0126 | 0.0167 | 28% |
| K–Nb | 3.541 | 1 | 0.0033 | 0.0040 | 0.0062 | 0.0087 | 0.0126 | 0.0166 | 28% |
| K–Nb | 3.620 | 1 | 0.0033 | 0.0040 | 0.0061 | 0.0086 | 0.0125 | 0.0164 | 19% |
| K–Nb | 3.620 | 1 | 0.0033 | 0.0040 | 0.0061 | 0.0085 | 0.0124 | 0.0163 | 19% |
| Rb–Nb | 3.388 | 1 | 0.0021 | 0.0026 | 0.0040 | 0.0057 | 0.0083 | 0.0109 | 30% |
| Rb–Nb | 3.394 | 1 | 0.0021 | 0.0026 | 0.0040 | 0.0057 | 0.0083 | 0.0109 | 30% |
| Rb–Nb | 3.458 | 1 | 0.0021 | 0.0027 | 0.0042 | 0.0060 | 0.0087 | 0.0115 | 37% |
| Rb–Nb | 3.460 | 1 | 0.0021 | 0.0027 | 0.0042 | 0.0059 | 0.0087 | 0.0114 | 36% |
| Rb–Nb | 3.462 | 1 | 0.0021 | 0.0027 | 0.0042 | 0.0060 | 0.0088 | 0.0116 | 37% |
| Rb–Nb | 3.466 | 1 | 0.0021 | 0.0027 | 0.0042 | 0.0059 | 0.0087 | 0.0115 | 34% |
| Rb–Nb | 3.470 | 1 | 0.0022 | 0.0027 | 0.0043 | 0.0061 | 0.0089 | 0.0117 | 35% |
| Rb–Nb | 3.475 | 1 | 0.0022 | 0.0027 | 0.0043 | 0.0061 | 0.0090 | 0.0118 | 33% |
| Rb–Nb | 3.550 | 1 | 0.0022 | 0.0028 | 0.0044 | 0.0063 | 0.0091 | 0.0121 | 34% |
| Rb–Nb | 3.552 | 1 | 0.0022 | 0.0028 | 0.0044 | 0.0062 | 0.0091 | 0.0120 | 31% |
| Rb–Nb | 3.553 | 1 | 0.0022 | 0.0028 | 0.0045 | 0.0063 | 0.0093 | 0.0123 | 30% |
| Rb–Nb | 3.554 | 1 | 0.0022 | 0.0028 | 0.0044 | 0.0062 | 0.0091 | 0.0120 | 33% |
| Rb–Nb | 3.555 | 1 | 0.0022 | 0.0028 | 0.0044 | 0.0062 | 0.0091 | 0.0120 | 34% |
| Rb–Nb | 3.558 | 1 | 0.0022 | 0.0028 | 0.0045 | 0.0063 | 0.0093 | 0.0122 | 33% |
| Rb–Nb | 3.648 | 1 | 0.0022 | 0.0028 | 0.0044 | 0.0062 | 0.0091 | 0.0120 | 24% |
| Rb–Nb | 3.654 | 1 | 0.0022 | 0.0028 | 0.0044 | 0.0062 | 0.0090 | 0.0119 | 23% |
| Nb–Tl | 3.424 | 1 | 0.0018 | 0.0028 | 0.0048 | 0.0070 | 0.0104 | 0.0137 | 29% |
| Nb–Tl | 3.432 | 1 | 0.0018 | 0.0028 | 0.0049 | 0.0070 | 0.0104 | 0.0138 | 29% |
| Nb–Tl | 3.474 | 1 | 0.0019 | 0.0030 | 0.0051 | 0.0074 | 0.0110 | 0.0145 | 36% |
| Nb–Tl | 3.476 | 1 | 0.0019 | 0.0030 | 0.0052 | 0.0076 | 0.0112 | 0.0149 | 32% |
| Nb–Tl | 3.478 | 1 | 0.0019 | 0.0030 | 0.0051 | 0.0074 | 0.0110 | 0.0146 | 32% |
| Nb–Tl | 3.478 | 1 | 0.0019 | 0.0030 | 0.0051 | 0.0074 | 0.0110 | 0.0146 | 36% |
| Nb–Tl | 3.478 | 1 | 0.0019 | 0.0030 | 0.0051 | 0.0074 | 0.0110 | 0.0145 | 35% |
| Nb–Tl | 3.488 | 1 | 0.0019 | 0.0030 | 0.0052 | 0.0075 | 0.0112 | 0.0148 | 34% |
| Nb–Tl | 3.530 | 1 | 0.0019 | 0.0031 | 0.0053 | 0.0078 | 0.0115 | 0.0152 | 33% |
| Nb–Tl | 3.535 | 1 | 0.0019 | 0.0031 | 0.0053 | 0.0078 | 0.0115 | 0.0152 | 32% |
| Nb–Tl | 3.538 | 1 | 0.0019 | 0.0031 | 0.0054 | 0.0079 | 0.0117 | 0.0155 | 31% |
| Nb–Tl | 3.539 | 1 | 0.0019 | 0.0031 | 0.0054 | 0.0078 | 0.0115 | 0.0153 | 30% |
| Nb–Tl | 3.540 | 1 | 0.0019 | 0.0031 | 0.0053 | 0.0077 | 0.0114 | 0.0151 | 29% |
| Nb–Tl | 3.549 | 1 | 0.0019 | 0.0031 | 0.0054 | 0.0079 | 0.0117 | 0.0155 | 28% |
| Nb–Tl | 3.610 | 1 | 0.0019 | 0.0031 | 0.0054 | 0.0078 | 0.0115 | 0.0153 | 22% |
| Nb–Tl | 3.618 | 1 | 0.0019 | 0.0031 | 0.0054 | 0.0078 | 0.0115 | 0.0153 | 21% |

Where a shell is narrow, a measurement sees its thermal σ² and the static variance of its lengths added together. By kind, and split at any gap of over 0.2 Å, these are:

| Pair | Contacts in the primitive cell | Mean length (Å) | Static variance (Å²) | Thermal σ² at 20 K (Å²) | At 300 K | Range of lengths (Å) | Range of σ² at 300 K |
| --- | --- | --- | --- | --- | --- | --- | --- |
| K–O | 24 | 2.852 | 0.0058 | 0.0062 | 0.0135 | 2.748 to 2.988 | 0.0121 to 0.0147 |
| Rb–O | 24 | 2.867 | 0.0034 | 0.0048 | 0.0100 | 2.780 to 2.968 | 0.0090 to 0.0110 |
| Nb–O from 1.87 Å | 18 | 1.875 | 0.0000 | 0.0021 | 0.0026 | 1.867 to 1.883 | 0.0025 to 0.0027 |
| Nb–O from 2.17 Å | 18 | 2.194 | 0.0001 | 0.0030 | 0.0056 | 2.172 to 2.218 | 0.0053 to 0.0061 |
| Tl–O | 24 | 2.881 | 0.0071 | 0.0047 | 0.0127 | 2.751 to 3.014 | 0.0118 to 0.0134 |
| K–Nb | 16 | 3.503 | 0.0035 | 0.0033 | 0.0085 | 3.422 to 3.620 | 0.0081 to 0.0087 |
| Rb–Nb | 16 | 3.512 | 0.0057 | 0.0022 | 0.0061 | 3.388 to 3.654 | 0.0057 to 0.0063 |
| Nb–Tl | 16 | 3.512 | 0.0029 | 0.0019 | 0.0076 | 3.424 to 3.618 | 0.0070 to 0.0079 |

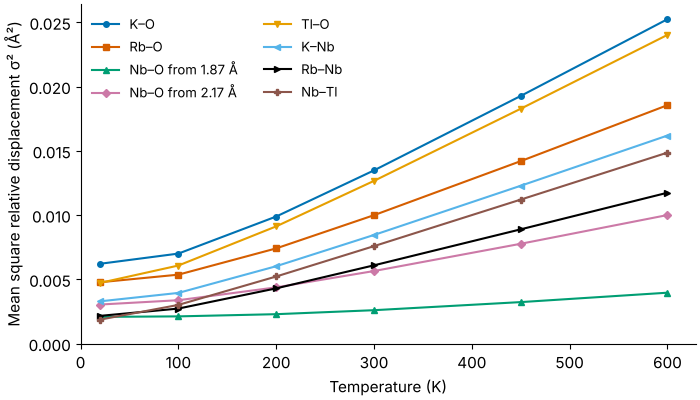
The mean σ² of each kind of near contact in S1518. A stiff bond has a small value that rises slowly.

#### Pair distribution

Every pair within 13.5 Å adds a Gaussian of variance σ² at its distance. With ρᵢⱼ(r) the pairs of two elements per Å and per atom, each counted from both of its atoms, ρ the atoms per Å³ and w an element's weight, G(r) = Σ wᵢ·wⱼ·ρᵢⱼ(r)/(⟨w⟩²·r) − 4πr·ρ. Here ρ = 1/13.292. For X-rays w is taken as the atomic number, and for neutrons it is the natural element's scattering length in pymatgen's table. At 300 K, in 1/Å²:

| r (Å) | X-rays | neutrons |
| --- | --- | --- |
| 1.20 | −1.13 | −1.13 |
| 1.30 | −1.23 | −1.23 |
| 1.40 | −1.32 | −1.32 |
| 1.50 | −1.42 | −1.42 |
| 1.60 | −1.51 | −1.51 |
| 1.70 | −1.60 | −1.59 |
| 1.80 | −0.52 | 0.19 |
| 1.90 | 1.13 | 2.87 |
| 2.00 | −1.65 | −1.51 |
| 2.10 | −1.04 | −0.47 |
| 2.20 | −0.17 | 0.96 |
| 2.30 | −1.49 | −1.08 |
| 2.40 | −2.22 | −2.19 |
| 2.50 | −2.29 | −2.27 |
| 2.60 | −1.95 | −1.72 |
| 2.70 | −0.58 | 1.19 |
| 2.80 | 1.48 | 7.13 |
| 2.90 | 1.62 | 7.64 |
| 3.00 | −0.32 | 2.06 |
| 3.10 | −2.04 | −1.62 |
| 3.20 | −2.71 | −2.75 |
| 3.30 | −1.29 | −2.51 |
| 3.40 | 4.99 | −0.63 |
| 3.50 | 9.83 | 0.76 |
| 3.60 | 5.28 | −0.70 |
| 3.70 | −0.86 | −2.63 |
| 3.80 | −2.78 | −3.14 |
| 3.90 | −1.12 | −1.96 |
| 4.00 | 5.17 | 1.71 |
| 4.10 | 4.64 | 1.52 |
| 4.20 | −1.43 | −1.64 |
| 4.30 | −2.02 | −1.05 |
| 4.40 | −1.40 | 0.22 |
| 4.50 | −1.23 | 0.55 |
| 4.60 | −1.60 | 0.02 |
| 4.70 | −1.51 | 0.33 |
| 4.80 | −0.65 | 2.71 |
| 4.90 | 0.24 | 6.10 |
| 5.00 | −0.18 | 5.82 |
| 5.10 | −1.97 | 1.17 |
| 5.20 | −3.83 | −3.00 |
| 5.30 | −4.78 | −4.67 |
| 5.40 | −4.97 | −5.00 |
| 5.50 | −4.24 | −4.51 |
| 5.60 | −0.12 | −1.76 |
| 5.70 | 8.25 | 3.12 |
| 5.80 | 5.67 | 2.38 |
| 5.90 | −0.48 | 0.05 |
| 6.00 | −2.48 | −1.03 |
| 6.10 | −2.90 | −1.29 |
| 6.20 | −2.25 | 0.13 |
| 6.30 | −1.45 | 2.89 |
| 6.40 | −1.33 | 4.04 |
| 6.50 | 0.08 | 1.56 |
| 6.60 | 7.15 | 0.03 |
| 6.70 | 12.88 | 0.05 |
| 6.80 | 8.45 | −1.46 |
| 6.90 | 2.45 | −2.43 |
| 7.00 | 2.75 | −0.94 |
| 7.10 | 0.03 | −1.33 |
| 7.20 | −3.63 | −2.96 |
| 7.30 | −4.16 | −2.70 |
| 7.40 | −2.68 | 0.83 |
| 7.50 | −0.20 | 7.44 |
| 7.60 | −0.28 | 8.51 |
| 7.70 | −3.09 | 1.80 |
| 7.80 | −5.54 | −4.21 |
| 7.90 | −6.33 | −6.31 |
| 8.00 | −4.43 | −5.20 |

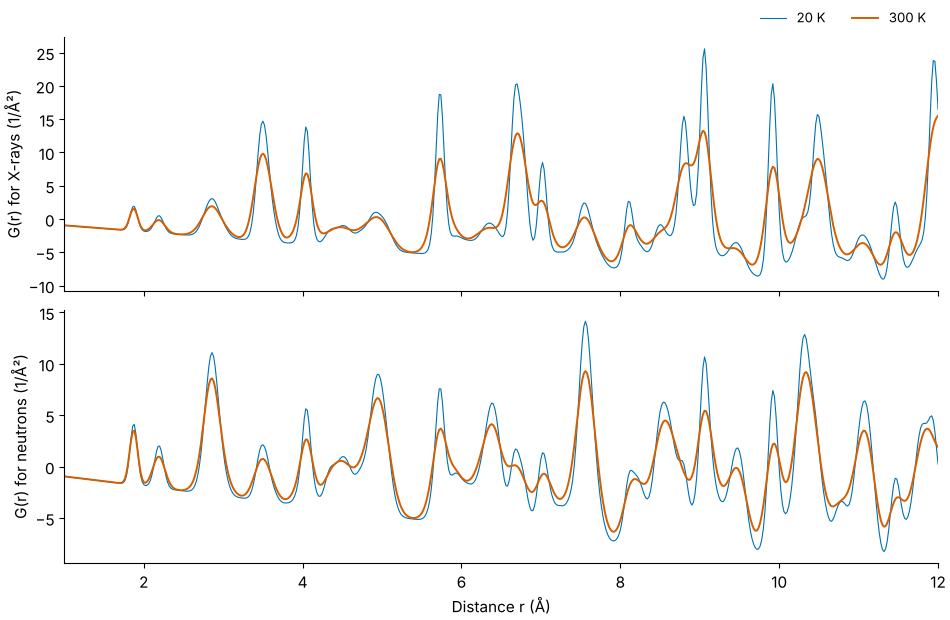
The reduced pair distribution function of S1518 at 20 and 300 K, weighted for X-rays and for neutrons. The peaks' widths come from harmonic vibration alone, with no instrument's blur.

#### Kinetic energies and isotopes

An atom's kinetic energy K is half of its share of every mode's energy, and its mean force constant is its mass times its mean square angular frequency. K exceeds the classical 3kT/2 by an amount that, when hot, goes as the force constant over the mass, so among one element's sites the stiffest draws the heavy isotopes most. Modes too soft to count elsewhere are given their classical energy here. For a nominal isotope one unit heavier than the element's mean mass m, whether or not it has one, ln β = (K/kT − 3/2)/(m + 1), to first order in the mass. For the first site below at 300 K that is (52.437/25.852 − 1.5)/(16.00 + 1) = 31.08×10⁻³. Between two phases at equilibrium the difference of their 1000 ln β is the vibrational part of the fractionation, per thousand. In the heaviest elements the nucleus's size matters more.

| Element | Atoms | Nearest neighbour (Å) | K at 20 K (meV) | K at 300 K | K at 600 K | Force constant (N/m) | 1000 ln β at 300 K | At 600 K |
| --- | --- | --- | --- | --- | --- | --- | --- | --- |
| O | 1 | 1.874 | 38.405 | 52.437 | 85.035 | 197 | 31.08 | 8.51 |
| O | 1 | 1.879 | 38.057 | 52.260 | 84.936 | 194 | 30.68 | 8.40 |
| O | 1 | 1.879 | 38.061 | 52.212 | 84.902 | 193 | 30.57 | 8.36 |
| O | 1 | 1.879 | 38.154 | 52.279 | 84.943 | 194 | 30.72 | 8.40 |
| O | 1 | 1.875 | 38.696 | 52.617 | 85.134 | 199 | 31.49 | 8.62 |
| O | 1 | 1.883 | 38.149 | 52.155 | 84.852 | 192 | 30.44 | 8.30 |
| O | 1 | 1.872 | 38.633 | 52.718 | 85.214 | 202 | 31.72 | 8.71 |
| O | 1 | 1.874 | 38.539 | 52.602 | 85.140 | 200 | 31.46 | 8.63 |
| O | 1 | 1.872 | 38.818 | 52.781 | 85.244 | 203 | 31.86 | 8.75 |
| O | 1 | 1.875 | 38.585 | 52.630 | 85.156 | 200 | 31.52 | 8.65 |
| O | 1 | 1.878 | 38.061 | 52.213 | 84.904 | 193 | 30.57 | 8.36 |
| O | 1 | 1.872 | 38.229 | 52.437 | 85.050 | 197 | 31.08 | 8.53 |
| O | 1 | 1.876 | 38.662 | 52.563 | 85.101 | 198 | 31.37 | 8.58 |
| O | 1 | 1.870 | 39.087 | 52.841 | 85.265 | 203 | 32.00 | 8.77 |
| O | 1 | 1.881 | 38.587 | 52.537 | 85.088 | 198 | 31.31 | 8.57 |
| O | 1 | 1.878 | 38.693 | 52.590 | 85.117 | 199 | 31.43 | 8.60 |
| O | 1 | 1.868 | 39.022 | 52.946 | 85.347 | 205 | 32.24 | 8.86 |
| O | 1 | 1.867 | 39.392 | 53.159 | 85.467 | 209 | 32.72 | 9.00 |
| K | 1 | 2.750 | 15.625 | 40.956 | 78.659 | 69 | 2.10 | 0.53 |
| K | 1 | 2.748 | 15.615 | 40.954 | 78.657 | 69 | 2.10 | 0.53 |
| Rb | 1 | 2.780 | 13.013 | 40.327 | 78.338 | 106 | 0.69 | 0.17 |
| Rb | 1 | 2.784 | 12.907 | 40.302 | 78.325 | 105 | 0.68 | 0.17 |
| Nb | 1 | 1.872 | 23.565 | 44.866 | 80.804 | 491 | 2.51 | 0.67 |
| Nb | 1 | 1.875 | 23.571 | 44.836 | 80.784 | 487 | 2.50 | 0.66 |
| Nb | 1 | 1.867 | 23.832 | 44.972 | 80.861 | 499 | 2.55 | 0.68 |
| Nb | 1 | 1.874 | 23.635 | 44.869 | 80.802 | 490 | 2.51 | 0.67 |
| Nb | 1 | 1.876 | 23.449 | 44.767 | 80.744 | 481 | 2.47 | 0.66 |
| Nb | 1 | 1.868 | 23.649 | 44.899 | 80.822 | 494 | 2.52 | 0.67 |
| Tl | 1 | 2.751 | 7.092 | 39.265 | 77.802 | 80 | 0.09 | 0.02 |
| Tl | 1 | 2.753 | 7.046 | 39.259 | 77.799 | 79 | 0.09 | 0.02 |

### Limits

The motion is harmonic, so the peaks are symmetric. These values have no error bar of their own. In the learned potential S1518 doesn't keep DFT's structure (Cm). Relaxed and then shaken, it falls by a further 0.7 meV per atom to a distorted one (P1), and its phonons are those of that structure. With the force constants interpolated between the supercell's own wave vectors, S1518 has imaginary modes down to 0.88i THz, which are left out of any sum that meets them. At q = (−5/23, 3/23, 2/23) in the conventional cell's reciprocal axes, interpolation gives 0.88i THz, and a supercell that holds that wave vector gives 0.53 THz. So that mode is an artefact of the interpolation. False softness tends to overstate the atoms' thermal motion, and makes other values that hang on the lowest modes less sure. No separate long-range electric term is added to the phonons, so the splitting of longitudinal from transverse optical modes is missing at Γ and rough near it. A shell ends at the widest gap in its distances that begins within 1.35 times the shortest. For loose contacts a small change of structure can move that end far, so their counts and means can't be compared between polymorphs. The Tl–O contacts stop at 3.014 Å, and the next is at 4.806 Å.

## Optical properties of KRbNb3TlO9 in polymorph S1518

It is one ordered structure, in space group Cm.

#### Set-up

The cell has 30 atoms, and these vectors in Å, which fix the axes x, y and z and all fractional coordinates: a₁ = (5.7912, -3.9761, -0.5171); a₂ = (5.7912, 3.9761, -0.5171); a₃ = (-2.0984, 0.0000, 8.8921). The ground state is that of r²SCAN+rVV10 in VASP, at 600 eV on a 4×4×3 mesh, with 252 valence electrons.

```
       N       E                     dE             d eps       ncg     rms          rms(c)
DAV:   1    -0.496369996131E+03   -0.49637E+03   -0.27228E+01  8560   0.247E+01    0.479E+01
DAV:   2    -0.491788731424E+03    0.45813E+01   -0.18771E+01  9130   0.265E+01    0.226E+01
DAV:   3    -0.491784500889E+03    0.42305E-02   -0.18948E+00  8905   0.865E+00    0.159E+01
DAV:   4    -0.491812769817E+03   -0.28269E-01   -0.34427E-01  9510   0.333E+00    0.646E+00
DAV:   5    -0.491780525524E+03    0.32244E-01   -0.12111E-01  9805   0.196E+00    0.217E+00
DAV:   6    -0.491779516755E+03    0.10088E-02   -0.18106E-02 10120   0.906E-01    0.778E-01
DAV:   7    -0.491779492990E+03    0.23765E-04   -0.44130E-03 10385   0.439E-01    0.404E-01
DAV:   8    -0.491779524735E+03   -0.31746E-04   -0.79598E-04 10480   0.175E-01    0.476E-01
DAV:   9    -0.491779511169E+03    0.13566E-04   -0.26856E-04 10095   0.904E-02    0.205E-01
DAV:  10    -0.491779505454E+03    0.57151E-05   -0.50716E-05  6750   0.558E-02
   1 F= -.49177951E+03 E0= -.49177951E+03  d E =-.365028E-77
```

Its density was then held while many empty bands were found on other meshes. ε₂ is the sum of the squared dipoles of all the vertical transitions at each energy, broadened by Gaussians of 0.1 eV, since tetrahedra need too much memory in so large a cell. This treats electrons and holes as independent, so it has no excitons, no local fields and no transitions that need a phonon. These are the optical run's main settings.

```
ENCUT = 600
NBANDS = 250
ISMEAR = 0
SIGMA = 0.1
METAGGA = R2SCAN
LUSE_VDW = True
BPARAM = 11.95
CPARAM = 0.0093
ICHARG = 11
LOPTICS = True
OMEGAMAX = 120
NEDOS = 12001
CSHIFT = 1e-06
```

#### Convergence

Both meshes are moved off Γ by half a step, along each axis that has more than one point. A point that lies right on a light band's edge gives that edge too much weight. Here the edge isn't at Γ, so the mesh whose least direct gap is nearer the true one may overshoot, and the other fall short.

On the 4×4×4 mesh VASP's real part begins with the static tensor:

```
  frequency dependent      REAL DIELECTRIC FUNCTION (independent particle, no local field effects) density-density
     E(ev)        X           Y           Z
    0.000000    5.110191    5.700923    5.615985
```

On the 6×6×5 mesh VASP's real part begins with the static tensor:

```
  frequency dependent      REAL DIELECTRIC FUNCTION (independent particle, no local field effects) density-density
     E(ev)        X           Y           Z
    0.000000    5.172704    5.761475    5.677964
```

| Mesh | Distinct points | Bands | Complete to (eV) | Least direct gap (eV) | ε₁(0) along x | Along y | Along z | Mean |
| --- | --- | --- | --- | --- | --- | --- | --- | --- |
| 4×4×4 | 20 | 255 | 22.76 | 1.848 | 5.110 | 5.700 | 5.615 | 5.475 |
| 6×6×5 | 54 | 300 | 28.77 | 1.762 | 5.172 | 5.761 | 5.677 | 5.537 |

A run is complete up to its top band's lowest level, measured from the valence top. VASP rounds the number of bands up to suit its processors, so two meshes can have unlike numbers. The finer mesh is the one used from here on. As a check, the static limit was also summed directly from the dipoles at the mesh's points, as ε = 1 + (8π e²/V) Σ w r²/ΔE, where r² is the squared dipole as a mean over x, y and z, with e² = 14.400 eV Å, V = 400.88 Å³ and w each point's weight with its spins. That gives 5.537, against 5.537 from VASP. Up to 20 eV, where both runs are complete, this sum is 5.125 on the coarser mesh and 5.124 on the finer. The table shows how this sum and the oscillator strengths build up with the transitions' energy.

| Up to (eV) | ε₁(0) so far | Electrons' worth of strength |
| --- | --- | --- |
| 2 | 1.001 | 0.00 |
| 3 | 1.044 | 0.09 |
| 4 | 1.266 | 0.98 |
| 5 | 2.141 | 6.26 |
| 6 | 3.055 | 14.19 |
| 7 | 3.422 | 18.64 |
| 8 | 3.767 | 24.35 |
| 9 | 4.144 | 32.19 |
| 10 | 4.360 | 37.80 |
| 12 | 4.635 | 47.37 |
| 14 | 4.805 | 55.62 |
| 16 | 4.926 | 63.51 |
| 18 | 5.023 | 71.60 |
| 20 | 5.124 | 82.26 |
| 22 | 5.250 | 98.32 |
| 24 | 5.339 | 111.91 |
| 26 | 5.384 | 120.08 |
| 28 | 5.414 | 126.34 |
| 30 | 5.436 | 131.69 |
| all | 5.537 | 170.95 |

A complete set of bands would give about the cell's 252 electrons, so 81 are missing, all in transitions above 28.77 eV. One electron's strength at the energy ΔE adds (4π e² ħ²/mV)/ΔE² = 3.44 eV²/ΔE² to the static permittivity. So the permittivity here is too low, by at most 81 × 3.44/28.77² = 0.34, and by less as far as those transitions lie higher.

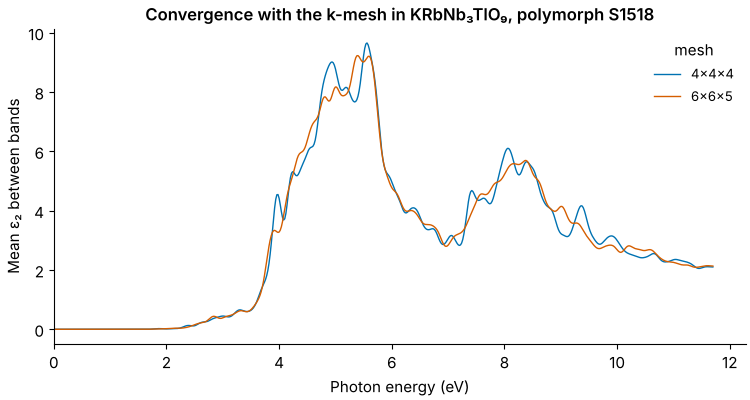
The mean ε₂ of transitions between bands on each k-mesh, as calculated, with no shift and no further smoothing.

#### The gap

The band edges were sought on the finer mesh and in a further run at the held density, at Γ and at the band edges' own points. These are VASP's levels in eV round the gap, where the edges and the least direct gap lie.

```
 k-point     2 :      -0.5000   -0.5000    0.5000
  band No.  band energies     occupation
    125       4.3220      2.00000
    126       5.1645      2.00000
    127       6.8795      0.00000
    128       7.3493      0.00000
 k-point     3 :       0.0000    0.0000    0.0000
  band No.  band energies     occupation
    125       3.9521      2.00000
    126       4.7125      2.00000
    127       6.6001      0.00000
    128       7.1037      0.00000
```

So r²SCAN+rVV10 has the valence top at (-0.5, -0.5, 0.5) and the conduction bottom at Γ, and its gap is 6.6001 − 5.1645 = 1.436 eV. The least direct gap is 1.715 eV, at (-0.5, -0.5, 0.5).

A semilocal functional tends to make gaps too narrow, so the levels were calculated again in the hybrid HSE06. A gap needs fewer k-points than a spectrum does. It was run at 500 eV on a 3×3×2 mesh, with the band edges' own points added at no weight where the mesh lacks them. r²SCAN was run first with the same settings and no rVV10, to give the starting orbitals and a gap to compare with.

```
 k-point     9 :      -0.5000   -0.5000    0.5000
  band No.  band energies     occupation
    125       4.3371      2.00000
    126       5.1761      1.99992
    127       6.9013      0.00000
    128       7.3700      0.00000
 k-point     1 :       0.0000    0.0000    0.0000
  band No.  band energies     occupation
    125       3.9668      2.00000
    126       4.7251      2.00000
    127       6.6235      0.00000
    128       7.1259      0.00000
```

Its gap is 6.6235 − 5.1761 = 1.447 eV, and its least direct gap among these few points 1.725 eV. The hybrid then took these settings and cycles.

```
ENCUT = 500
NBANDS = 150
GGA = PE
LHFCALC = True
HFSCREEN = 0.20787
PRECFOCK = Fast
```

```
       N       E                     dE             d eps       ncg     rms          rms(c)
DAV:   1    -0.295060260267E+03   -0.29506E+03   -0.71810E+00  3660   0.119E+01    0.319E+01
DAV:   2    -0.295111562815E+03   -0.51303E-01   -0.38333E-01  4776   0.359E+00    0.237E+01
DAV:   3    -0.295093796883E+03    0.17766E-01   -0.53949E-02  4806   0.122E+00    0.167E+01
DAV:   4    -0.295091571815E+03    0.22251E-02   -0.18433E-02  4716   0.645E-01    0.115E+01
DAV:   5    -0.295091873814E+03   -0.30200E-03   -0.56912E-03  3354   0.413E-01    0.819E+00
DAV:   6    -0.295092625162E+03   -0.75135E-03   -0.43033E-03  3030   0.302E-01    0.575E+00
DAV:   7    -0.295093448299E+03   -0.82314E-03   -0.19975E-03  2496   0.241E-01    0.412E+00
DAV:   8    -0.295094037643E+03   -0.58934E-03   -0.10600E-03  1872   0.206E-01    0.292E+00
DAV:   9    -0.295094440202E+03   -0.40256E-03   -0.71465E-04  1638   0.196E-01    0.214E+00
DAV:  10    -0.295094713414E+03   -0.27321E-03   -0.66439E-04  1632   0.190E-01
   1 F= -.29509471E+03 E0= -.29509471E+03  d E =-.687673E-34
```

These are its levels at every point that was run.

```
 k-point     1 :       0.0000    0.0000    0.0000
  band No.  band energies     occupation
    125       3.4123      2.00000
    126       4.4112      2.00000
    127       6.8443      0.00000
    128       7.3658      0.00000
 k-point     2 :       0.3333    0.0000    0.0000
  band No.  band energies     occupation
    125       3.8488      2.00000
    126       4.3399      2.00000
    127       7.3602      0.00000
    128       7.6194      0.00000
 k-point     3 :       0.3333    0.3333    0.0000
  band No.  band energies     occupation
    125       4.0281      2.00000
    126       4.5457      2.00000
    127       7.3049      0.00000
    128       7.4139      0.00000
 k-point     4 :      -0.3333    0.3333    0.0000
  band No.  band energies     occupation
    125       4.2080      2.00000
    126       4.3039      2.00000
    127       7.3933      0.00000
    128       7.4835      0.00000
 k-point     5 :       0.0000    0.0000    0.5000
  band No.  band energies     occupation
    125       3.8544      2.00000
    126       4.0790      2.00000
    127       7.3491      0.00000
    128       7.3879      0.00000
 k-point     6 :       0.3333    0.0000    0.5000
  band No.  band energies     occupation
    125       3.8902      2.00000
    126       4.2213      2.00000
    127       7.4580      0.00000
    128       7.6065      0.00000
 k-point     7 :       0.3333    0.3333    0.5000
  band No.  band energies     occupation
    125       3.8957      2.00000
    126       4.7015      2.00000
    127       7.1802      0.00000
    128       7.2087      0.00000
 k-point     8 :      -0.3333    0.3333    0.5000
  band No.  band energies     occupation
    125       3.9248      2.00000
    126       4.5258      2.00000
    127       7.4588      0.00000
    128       7.7994      0.00000
 k-point     9 :      -0.5000   -0.5000    0.5000
  band No.  band energies     occupation
    125       3.9300      2.00000
    126       4.8472      2.00000
    127       7.1357      0.00000
    128       7.6432      0.00000
```

The valence top lies at (-0.5, -0.5, 0.5) and the conduction bottom at Γ, so the gap is 6.8443 − 4.8472 = 1.997 eV. Among these points the least direct gap is 2.288 eV, at (-0.5, -0.5, 0.5). At the same settings the hybrid thus changes the gap by +0.550 eV. Those settings, with no rVV10, a lower cutoff and fewer points, take the gap from r²SCAN+rVV10's 1.436 to 1.447 eV, which no error bar here covers. Against the gap of the spectrum's own bands, HSE06's lies 1.9971 − 1.4356 = 0.5615 eV higher. Moving all their empty levels up by that puts their least direct gap at 1.715 + 0.562 = 2.28 eV.

For an error bar both were run again on a 2×2×2 mesh. First r²SCAN, then HSE06:

```
 k-point     6 :       0.5000    0.5000    0.5000
  band No.  band energies     occupation
    125       4.3362      2.00000
    126       5.1756      2.00000
    127       6.9012      0.00000
    128       7.3700      0.00000
 k-point     1 :       0.0000    0.0000    0.0000
  band No.  band energies     occupation
    125       3.9643      2.00000
    126       4.7243      2.00000
    127       6.6239      0.00000
    128       7.1253      0.00000
```

```
 k-point     6 :       0.5000    0.5000    0.5000
  band No.  band energies     occupation
    125       3.9286      2.00000
    126       4.8455      2.00000
    127       7.1367      0.00000
    128       7.6440      0.00000
 k-point     1 :       0.0000    0.0000    0.0000
  band No.  band energies     occupation
    125       3.4122      2.00000
    126       4.4100      2.00000
    127       6.8466      0.00000
    128       7.3651      0.00000
```

Here the gaps are 6.6239 − 5.1756 = 1.448 eV and 6.8466 − 4.8455 = 2.001 eV, so the hybrid's change is +0.553 eV. HSE06's gaps on the two meshes differ by |1.9971 − 2.0011| = 0.0040 eV.

Heavy atoms' orbitals make up part of the band edges, so r²SCAN was also run with spinors and spin–orbit coupling, self-consistently on a 2×2×2 mesh with the band edges' own points added. These are the edges without the coupling, and then with it, where each level holds one electron.

```
 k-point     6 :       0.5000    0.5000    0.5000
  band No.  band energies     occupation
    125       4.0868      2.00000
    126       4.9263      2.00000
    127       6.6526      0.00000
    128       7.1214      0.00000
 k-point     1 :       0.0000    0.0000    0.0000
  band No.  band energies     occupation
    125       3.7148      2.00000
    126       4.4751      2.00000
    127       6.3747      0.00000
    128       6.8758      0.00000
```

```
 k-point     6 :       0.5000    0.5000    0.5000
  band No.  band energies     occupation
    249       4.0897      1.00000
    250       4.0897      1.00000
    251       4.9291      1.00000
    252       4.9291      1.00000
    253       6.6469      0.00000
    254       6.6469      0.00000
    255       7.1138      0.00000
    256       7.1138      0.00000
 k-point     1 :       0.0000    0.0000    0.0000
  band No.  band energies     occupation
    249       3.7110      1.00000
    250       3.7110      1.00000
    251       4.4796      1.00000
    252       4.4796      1.00000
    253       6.3664      0.00000
    254       6.3664      0.00000
    255       6.8319      0.00000
    256       6.8319      0.00000
```

The gap goes from 6.3747 − 4.9263 = 1.448 eV to 6.3664 − 4.9291 = 1.437 eV, a change of -0.011 eV. Added to HSE06's gap, that gives 1.99 eV. The spectrum below leaves the coupling out.

#### Which transitions are allowed

A transition's oscillator strength along an axis is f = ΔE |r|² / (ħ²/2m), with r the dipole between its two states, read from VASP's file WAVEDER. It is added up over degenerate levels, for one spin. ħ²/2m is 3.810 eV Å². Here and below, physical constants are CODATA's. V1 is the highest filled band and C1 the lowest empty one. Here a transition counts as allowed if f reaches 0.05 along some axis, as forbidden if it stays under 0.001, and as weak in between. These are the lowest at the points of the further run, among those from at most the 11 highest filled bands to at most the 7 lowest empty ones, with r²SCAN+rVV10's own energies.

At (0.417, 0.417, 0.5):

| ΔE (eV) | From | To | r² along x, y, z (Å²) | f along x | f along y | f along z | Kind |
| --- | --- | --- | --- | --- | --- | --- | --- |
| 1.762 | V1 (O p 50% and Tl s 45%) | C1 (Nb d 81% and O p 15%) | 0.0000, 0.0670, 0.0000 | 0.0000 | 0.0310 | 0.0000 | weak |
| 1.992 | V1 (O p 50% and Tl s 45%) | C2 (Nb d 78% and O p 18%) | 0.0000, 0.0051, 0.0000 | 0.0000 | 0.0027 | 0.0000 | weak |
| 2.396 | V1 (O p 50% and Tl s 45%) | C3 (Nb d 80% and O p 15%) | 0.0000, 0.0204, 0.0000 | 0.0000 | 0.0129 | 0.0000 | weak |
| 2.537 | V1 (O p 50% and Tl s 45%) | C4 (Nb d 75% and O p 22%) | 0.0000, 0.0058, 0.0000 | 0.0000 | 0.0038 | 0.0000 | weak |
| 2.576 | V1 (O p 50% and Tl s 45%) | C5 (Nb d 79% and O p 16%) | 0.0000, 0.0344, 0.0000 | 0.0000 | 0.0233 | 0.0000 | weak |
| 2.578 | V2 (O p 49% and Tl s 45%) | C1 (Nb d 81% and O p 15%) | 0.0000, 0.0008, 0.0000 | 0.0000 | 0.0005 | 0.0000 | forbidden |
| 2.808 | V2 (O p 49% and Tl s 45%) | C2 (Nb d 78% and O p 18%) | 0.0000, 0.0214, 0.0000 | 0.0000 | 0.0158 | 0.0000 | weak |
| 2.933 | V3 (O p 99%) | C1 (Nb d 81% and O p 15%) | 0.0000, 0.0000, 0.0000 | 0.0000 | 0.0000 | 0.0000 | forbidden |
| 2.981 | V1 (O p 50% and Tl s 45%) | C6 (Nb d 71% and O p 26%) | 0.0000, 0.0214, 0.0000 | 0.0000 | 0.0167 | 0.0000 | weak |
| 2.991 | V4 (O p 98%) | C1 (Nb d 81% and O p 15%) | 0.0000, 0.0000, 0.0000 | 0.0000 | 0.0000 | 0.0000 | forbidden |
| 3.077 | V1 (O p 50% and Tl s 45%) | C7 (Nb d 72% and O p 23%) | 0.0046, 0.0000, 0.0235 | 0.0037 | 0.0000 | 0.0190 | weak |
| 3.158 | V5 (O p 99%) | C1 (Nb d 81% and O p 15%) | 0.0000, 0.0000, 0.0000 | 0.0000 | 0.0000 | 0.0000 | forbidden |

At (-0.5, -0.5, 0.5):

| ΔE (eV) | From | To | r² along x, y, z (Å²) | f along x | f along y | f along z | Kind |
| --- | --- | --- | --- | --- | --- | --- | --- |
| 1.715 | V1 (O p 51% and Tl s 45%) | C1 (Nb d 81% and O p 15%) | 0.0000, 0.0561, 0.0000 | 0.0000 | 0.0252 | 0.0000 | weak |
| 2.185 | V1 (O p 51% and Tl s 45%) | C2 (Nb d 77% and O p 20%) | 0.0000, 0.0000, 0.0000 | 0.0000 | 0.0000 | 0.0000 | forbidden |
| 2.223 | V1 (O p 51% and Tl s 45%) | C3 (Nb d 76% and O p 20%) | 0.0000, 0.0174, 0.0000 | 0.0000 | 0.0101 | 0.0000 | weak |
| 2.375 | V1 (O p 51% and Tl s 45%) | C4 (Nb d 80% and O p 15%) | 0.0000, 0.0122, 0.0000 | 0.0000 | 0.0076 | 0.0000 | weak |
| 2.405 | V1 (O p 51% and Tl s 45%) | C5 (Nb d 80% and O p 15%) | 0.0000, 0.0509, 0.0000 | 0.0000 | 0.0321 | 0.0000 | weak |
| 2.558 | V2 (O p 50% and Tl s 44%) | C1 (Nb d 81% and O p 15%) | 0.0000, 0.0003, 0.0000 | 0.0000 | 0.0002 | 0.0000 | forbidden |
| 2.913 | V3 (O p 100%) | C1 (Nb d 81% and O p 15%) | 0.0000, 0.0000, 0.0000 | 0.0000 | 0.0000 | 0.0000 | forbidden |
| 2.958 | V4 (O p 98%) | C1 (Nb d 81% and O p 15%) | 0.0000, 0.0000, 0.0000 | 0.0000 | 0.0000 | 0.0000 | forbidden |
| 3.027 | V2 (O p 50% and Tl s 44%) | C2 (Nb d 77% and O p 20%) | 0.0000, 0.0354, 0.0000 | 0.0000 | 0.0282 | 0.0000 | weak |
| 3.066 | V2 (O p 50% and Tl s 44%) | C3 (Nb d 76% and O p 20%) | 0.0000, 0.0000, 0.0000 | 0.0000 | 0.0000 | 0.0000 | forbidden |
| 3.076 | V1 (O p 51% and Tl s 45%) | C6 (Nb d 71% and O p 26%) | 0.0000, 0.0020, 0.0000 | 0.0000 | 0.0016 | 0.0000 | weak |
| 3.100 | V1 (O p 51% and Tl s 45%) | C7 (Nb d 71% and O p 26%) | 0.0000, 0.0466, 0.0000 | 0.0000 | 0.0379 | 0.0000 | weak |

At Γ:

| ΔE (eV) | From | To | r² along x, y, z (Å²) | f along x | f along y | f along z | Kind |
| --- | --- | --- | --- | --- | --- | --- | --- |
| 1.888 | V1 (Tl s 55% and O p 37%) | C1 (Nb d 85% and O p 10%) | 0.0000, 0.0003, 0.0000 | 0.0000 | 0.0001 | 0.0000 | forbidden |
| 2.391 | V1 (Tl s 55% and O p 37%) | C2 (Nb d 75% and O p 20%) | 0.0000, 0.0000, 0.0000 | 0.0000 | 0.0000 | 0.0000 | forbidden |
| 2.401 | V1 (Tl s 55% and O p 37%) | C3 (Nb d 75% and O p 19%) | 0.0001, 0.0000, 0.0002 | 0.0000 | 0.0000 | 0.0001 | forbidden |
| 2.648 | V2 (O p 99%) | C1 (Nb d 85% and O p 10%) | 0.0000, 0.0000, 0.0000 | 0.0000 | 0.0000 | 0.0000 | forbidden |
| 2.717 | V3 (O p 67% and Tl s 27%) | C1 (Nb d 85% and O p 10%) | 0.0000, 0.0004, 0.0000 | 0.0000 | 0.0003 | 0.0000 | forbidden |
| 2.915 | V4 (O p 97%) | C1 (Nb d 85% and O p 10%) | 0.0000, 0.0001, 0.0000 | 0.0000 | 0.0001 | 0.0000 | forbidden |
| 2.979 | V5 (O p 81% and Tl s 14%) | C1 (Nb d 85% and O p 10%) | 0.0000, 0.0018, 0.0000 | 0.0000 | 0.0014 | 0.0000 | weak |
| 3.152 | V2 (O p 99%) | C2 (Nb d 75% and O p 20%) | 0.0000, 0.0001, 0.0000 | 0.0000 | 0.0001 | 0.0000 | forbidden |
| 3.161 | V2 (O p 99%) | C3 (Nb d 75% and O p 19%) | 0.0001, 0.0000, 0.0000 | 0.0001 | 0.0000 | 0.0000 | forbidden |
| 3.208 | V6 (O p 93%) | C1 (Nb d 85% and O p 10%) | 0.0000, 0.0002, 0.0000 | 0.0000 | 0.0001 | 0.0000 | forbidden |
| 3.221 | V3 (O p 67% and Tl s 27%) | C2 (Nb d 75% and O p 20%) | 0.0000, 0.0383, 0.0000 | 0.0000 | 0.0324 | 0.0000 | weak |
| 3.230 | V3 (O p 67% and Tl s 27%) | C3 (Nb d 75% and O p 19%) | 0.0288, 0.0000, 0.0017 | 0.0244 | 0.0000 | 0.0014 | weak |

The lowest transition, at (-0.5, -0.5, 0.5), goes from O p 51% and Tl s 45% to Nb d 81% and O p 15%. It is weak, with f = 0.025 along y. The lowest allowed one at the points listed lies 1.664 eV higher, at Γ.

#### The spectrum

These are rows of VASP's imaginary part, every 0.1 eV and then every 0.5, on the 6×6×5 mesh, from just under the gap, before any shift.

```
  frequency dependent IMAGINARY DIELECTRIC FUNCTION (independent particle, no local field effects) density-density
     E(ev)      X         Y         Z
    1.500000    0.000000    0.000013    0.000000
    1.600000    0.000001    0.000870    0.000005
    1.700000    0.000031    0.008665    0.000270
    1.800000    0.000287    0.018288    0.002294
    1.900000    0.001531    0.025662    0.006709
    2.000000    0.006166    0.036118    0.018607
    2.100000    0.009192    0.066018    0.025839
    2.200000    0.012319    0.066653    0.022961
    2.300000    0.020380    0.079983    0.034779
    2.400000    0.056103    0.112784    0.087335
    2.500000    0.107099    0.203815    0.149672
    2.600000    0.138046    0.322215    0.177865
    2.700000    0.181650    0.378503    0.223322
    2.800000    0.307501    0.520114    0.383905
    2.900000    0.310472    0.483639    0.403858
    3.000000    0.258958    0.509760    0.400547
    3.100000    0.278701    0.570334    0.518340
    3.200000    0.343423    0.630808    0.580968
    3.300000    0.472336    0.727521    0.662236
    3.400000    0.427418    0.673056    0.698048
    3.500000    0.414010    0.836031    0.709850
    3.600000    0.438345    1.436270    0.807464
    3.700000    0.530793    2.674203    0.987768
    3.800000    0.806635    5.744576    1.186891
    3.900000    1.009018    7.516659    1.449162
    4.000000    1.244723    6.658147    1.917508
    4.100000    2.025030    7.306933    2.864665
    4.200000    2.919136    7.995967    3.866677
    4.300000    3.737421    7.774563    5.347067
    4.400000    4.060362    7.269566    6.658466
    4.500000    4.410484    6.987220    7.696683
    4.600000    5.138304    7.433698    8.232698
    4.700000    5.664423    7.646351    8.437452
    4.800000    6.196318    8.132125    9.135088
    4.900000    6.354395    8.494256    8.320190
    5.000000    7.565679    8.608904    8.430107
    5.100000    7.218829    7.838910    8.516022
    5.200000    6.730341    8.022895    8.968359
    5.300000    7.512660    8.686289    9.663282
    5.400000    8.339523    9.223184   10.111552
    5.500000    8.009471    9.056391   10.094779
    5.600000    8.761624    7.843998   11.114499
    5.700000    8.110946    5.754734   10.844672
    5.800000    6.122657    4.937409    7.793676
    5.900000    5.056894    5.083193    5.708521
    6.000000    4.809560    4.408905    5.144658
    6.100000    4.531603    4.360798    4.752522
    6.200000    4.056239    3.677120    4.590265
    6.300000    4.003172    3.295425    4.623976
    6.400000    4.300897    3.479305    4.157659
    6.500000    4.022278    3.384828    3.686857
    6.600000    3.797203    3.039037    3.732078
    6.700000    3.921366    3.324831    3.267271
    6.800000    3.911658    3.369399    2.803513
    6.900000    3.485911    2.795112    2.586276
    7.000000    3.294833    2.432163    2.759032
    7.100000    3.470916    2.408589    3.441390
    7.200000    3.641764    2.294220    3.718721
    7.300000    3.860343    2.609941    3.734341
    7.400000    4.314231    3.184898    4.121017
    7.500000    4.851060    4.008824    4.110004
    7.600000    5.007505    4.360354    4.256470
    7.700000    4.962802    4.093661    4.618733
    7.800000    5.496465    3.744675    5.337696
    7.900000    5.613841    3.676034    5.691378
    8.000000    5.546041    4.135757    5.995963
    8.100000    5.817334    4.329838    6.462040
    8.200000    6.083882    4.209211    6.440249
    8.300000    6.049599    4.218226    6.549216
    8.400000    5.817310    4.774719    6.409958
    8.500000    5.482351    4.933896    5.380510
    8.600000    5.366106    4.746849    4.853128
    8.700000    4.884597    4.186152    4.476838
    8.800000    4.558849    3.838951    3.952582
    8.900000    4.526327    3.755374    3.700185
    9.000000    4.632904    3.910599    3.854999
    9.100000    4.046864    3.943343    3.557904
    9.200000    3.809374    3.591912    3.352430
    9.300000    3.754563    3.570428    3.389323
    9.400000    3.471042    3.222691    3.253621
    9.500000    3.292957    2.914829    2.990755
    9.600000    3.040993    2.744832    2.654454
    9.700000    2.963371    2.621335    2.587309
    9.800000    3.082420    2.597136    2.734254
    9.900000    3.097716    2.579418    2.821012
   10.000000    2.840566    2.613213    2.596108
   10.100000    2.705450    2.693215    2.481605
   10.200000    2.913252    2.819530    2.663789
   10.300000    2.762734    2.824306    2.603271
   10.400000    2.591979    2.952911    2.522254
   10.500000    2.550015    2.834815    2.607914
   10.600000    2.502723    2.863948    2.662651
   10.700000    2.328962    2.691434    2.561644
   10.800000    2.200304    2.385813    2.484651
   10.900000    2.105436    2.321763    2.404839
   11.000000    2.071519    2.293879    2.387018
   11.100000    2.067485    2.134976    2.379665
   11.200000    2.037911    2.108026    2.363374
   11.300000    1.935473    2.139248    2.350308
   11.400000    1.923951    2.101804    2.243913
   11.500000    1.967765    2.083183    2.310972
   11.600000    1.999120    2.128508    2.295699
   11.700000    2.002588    2.113759    2.282481
   12.000000    1.962296    2.215084    2.192553
   12.500000    1.778232    1.737500    1.911509
   13.000000    1.725095    1.743257    1.627285
   13.500000    1.593012    1.598638    1.473103
   14.000000    1.650688    1.502254    1.568451
   14.500000    1.501939    1.603350    1.510720
   15.000000    1.299686    1.374452    1.361707
   15.500000    1.412908    1.345476    1.469466
   16.000000    1.385028    1.199358    1.386391
   16.500000    1.529852    1.509664    1.471316
   17.000000    1.209326    1.354117    1.073188
   17.500000    1.153304    1.260042    1.117761
   18.000000    1.384512    1.455694    1.428623
   18.500000    1.417388    1.235800    1.398283
   19.000000    1.379014    1.361906    1.244087
   19.500000    1.715606    1.858238    1.488664
   20.000000    2.004429    1.811689    1.787168
   20.500000    2.238148    2.767000    2.444808
   21.000000    1.857888    1.961266    1.863893
   21.500000    2.206368    2.002266    1.975421
   22.000000    1.904869    1.998902    1.992539
   22.500000    1.719061    2.120701    1.791302
   23.000000    1.779092    1.728524    1.621272
   23.500000    1.247643    1.178034    1.181891
   24.000000    1.064796    1.067117    1.032953
```

Every transition under 30 eV was moved up by the 0.562 eV that brings the gap to HSE06's, with its dipole kept, and ε₁ was found again. That takes the mean static permittivity from 5.54 to 5.19, with principal values from 4.87 to 5.38.

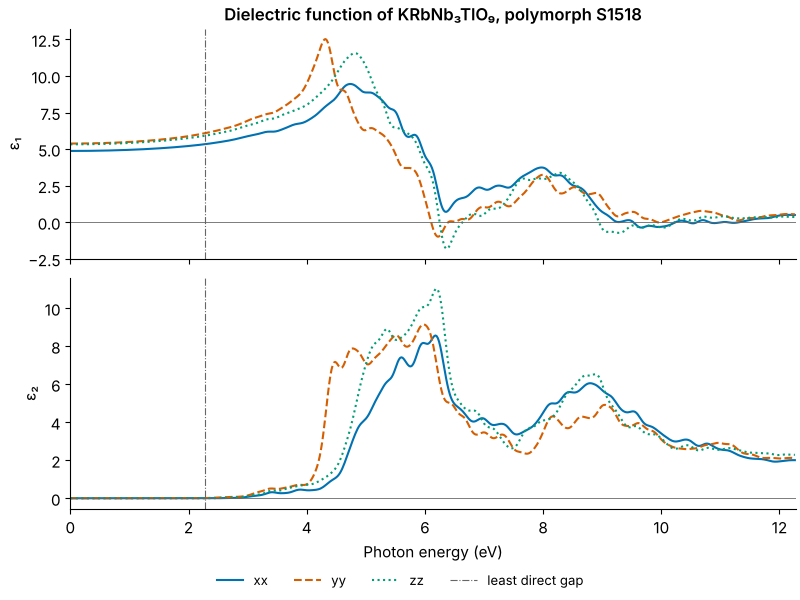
The real (top) and imaginary (bottom) diagonal parts of the dielectric tensor from independent transitions in r²SCAN+rVV10, moved up by 0.56 eV to HSE06's gap, smoothed by 0.05 eV.

The table gives the tensor that results, in the axes above, each value as a mean over 0.02 eV. The complex index is n + ik = √ε, the absorption coefficient is α = 4πk/λ, and the reflectance face on is |(√ε − 1)/(√ε + 1)|². In the table n, k and α are those of the mean of the tensor's diagonal, and R is the mean over its three principal polarisations.

| Energy (eV) | ε₁ xx | ε₁ yy | ε₁ zz | ε₁ xz | ε₂ xx | ε₂ yy | ε₂ zz | ε₂ xz | n | k | α (1/µm) | R (%) |
| --- | --- | --- | --- | --- | --- | --- | --- | --- | --- | --- | --- | --- |
| 0.0 | 4.87 | 5.38 | 5.32 | 0.04 | 0.00 | 0.00 | 0.00 | 0.00 | 2.278 | 0.000 | 0.00 | 15.2 |
| 0.5 | 4.89 | 5.40 | 5.35 | 0.04 | 0.00 | 0.00 | 0.00 | 0.00 | 2.283 | 0.000 | 0.00 | 15.3 |
| 1.0 | 4.95 | 5.49 | 5.42 | 0.04 | 0.00 | 0.00 | 0.00 | 0.00 | 2.299 | 0.000 | 0.00 | 15.5 |
| 1.3 | 5.00 | 5.57 | 5.49 | 0.04 | 0.00 | 0.00 | 0.00 | 0.00 | 2.314 | 0.000 | 0.00 | 15.7 |
| 1.4 | 5.03 | 5.60 | 5.52 | 0.04 | 0.00 | 0.00 | 0.00 | 0.00 | 2.320 | 0.000 | 0.00 | 15.8 |
| 1.5 | 5.05 | 5.64 | 5.55 | 0.04 | 0.00 | 0.00 | 0.00 | 0.00 | 2.326 | 0.000 | 0.00 | 15.9 |
| 1.6 | 5.08 | 5.68 | 5.58 | 0.04 | 0.00 | 0.00 | 0.00 | 0.00 | 2.333 | 0.000 | 0.00 | 16.0 |
| 1.7 | 5.11 | 5.72 | 5.62 | 0.04 | 0.00 | 0.00 | 0.00 | 0.00 | 2.341 | 0.000 | 0.00 | 16.1 |
| 1.8 | 5.14 | 5.77 | 5.66 | 0.04 | 0.00 | 0.00 | 0.00 | 0.00 | 2.350 | 0.000 | 0.00 | 16.2 |
| 1.9 | 5.17 | 5.82 | 5.70 | 0.04 | 0.00 | 0.00 | 0.00 | 0.00 | 2.359 | 0.000 | 0.00 | 16.4 |
| 2.0 | 5.21 | 5.88 | 5.75 | 0.04 | 0.00 | 0.00 | 0.00 | 0.00 | 2.369 | 0.000 | 0.00 | 16.5 |
| 2.1 | 5.25 | 5.95 | 5.80 | 0.04 | 0.00 | 0.00 | 0.00 | 0.00 | 2.381 | 0.000 | 0.00 | 16.7 |
| 2.2 | 5.30 | 6.02 | 5.86 | 0.05 | 0.00 | 0.00 | 0.00 | 0.00 | 2.393 | 0.000 | 0.00 | 16.8 |
| 2.3 | 5.34 | 6.10 | 5.93 | 0.05 | 0.00 | 0.01 | 0.00 | 0.00 | 2.406 | 0.001 | 0.02 | 17.0 |
| 2.4 | 5.40 | 6.19 | 6.00 | 0.05 | 0.00 | 0.02 | 0.00 | 0.00 | 2.421 | 0.002 | 0.04 | 17.2 |
| 2.5 | 5.46 | 6.28 | 6.08 | 0.05 | 0.00 | 0.03 | 0.01 | 0.00 | 2.437 | 0.003 | 0.08 | 17.5 |
| 2.6 | 5.52 | 6.39 | 6.16 | 0.05 | 0.01 | 0.04 | 0.02 | 0.00 | 2.454 | 0.005 | 0.14 | 17.7 |
| 2.7 | 5.59 | 6.48 | 6.24 | 0.05 | 0.01 | 0.07 | 0.02 | 0.00 | 2.471 | 0.007 | 0.20 | 17.9 |
| 2.8 | 5.68 | 6.60 | 6.35 | 0.05 | 0.01 | 0.07 | 0.02 | 0.00 | 2.492 | 0.007 | 0.20 | 18.2 |
| 2.9 | 5.78 | 6.76 | 6.49 | 0.05 | 0.03 | 0.09 | 0.05 | 0.00 | 2.518 | 0.011 | 0.33 | 18.6 |
| 3.0 | 5.88 | 6.94 | 6.61 | 0.05 | 0.08 | 0.14 | 0.11 | 0.00 | 2.546 | 0.021 | 0.65 | 19.0 |
| 3.1 | 5.96 | 7.11 | 6.71 | 0.06 | 0.12 | 0.25 | 0.17 | -0.02 | 2.568 | 0.035 | 1.10 | 19.3 |
| 3.2 | 6.05 | 7.22 | 6.84 | 0.07 | 0.15 | 0.34 | 0.18 | 0.00 | 2.589 | 0.043 | 1.41 | 19.6 |
| 3.3 | 6.18 | 7.39 | 7.02 | 0.07 | 0.22 | 0.44 | 0.28 | -0.02 | 2.621 | 0.060 | 1.99 | 20.0 |
| 3.4 | 6.19 | 7.43 | 7.06 | 0.12 | 0.34 | 0.54 | 0.43 | 0.01 | 2.627 | 0.083 | 2.87 | 20.1 |
| 3.5 | 6.21 | 7.60 | 7.15 | 0.07 | 0.27 | 0.47 | 0.37 | 0.07 | 2.644 | 0.070 | 2.49 | 20.3 |
| 3.6 | 6.37 | 7.87 | 7.36 | 0.03 | 0.26 | 0.54 | 0.45 | 0.04 | 2.685 | 0.077 | 2.82 | 20.9 |
| 3.7 | 6.54 | 8.13 | 7.49 | 0.02 | 0.28 | 0.58 | 0.54 | 0.01 | 2.720 | 0.086 | 3.24 | 21.4 |
| 3.8 | 6.71 | 8.46 | 7.65 | 0.04 | 0.40 | 0.68 | 0.61 | -0.03 | 2.760 | 0.102 | 3.93 | 21.9 |
| 3.9 | 6.75 | 8.78 | 7.81 | 0.09 | 0.47 | 0.72 | 0.68 | -0.01 | 2.791 | 0.112 | 4.43 | 22.3 |
| 4.0 | 6.90 | 9.44 | 8.01 | 0.09 | 0.41 | 0.68 | 0.70 | 0.01 | 2.851 | 0.104 | 4.23 | 23.0 |
| 4.1 | 7.15 | 10.41 | 8.32 | 0.07 | 0.43 | 1.05 | 0.74 | 0.05 | 2.940 | 0.126 | 5.23 | 24.1 |
| 4.2 | 7.46 | 11.48 | 8.69 | 0.02 | 0.45 | 1.79 | 0.88 | 0.02 | 3.040 | 0.171 | 7.30 | 25.4 |
| 4.3 | 7.87 | 12.80 | 9.06 | 0.06 | 0.63 | 3.71 | 1.06 | -0.03 | 3.160 | 0.285 | 12.40 | 27.0 |
| 4.4 | 8.16 | 11.85 | 9.52 | 0.10 | 0.91 | 6.77 | 1.28 | 0.03 | 3.172 | 0.471 | 20.99 | 28.0 |
| 4.5 | 8.50 | 9.32 | 10.09 | 0.00 | 1.07 | 7.31 | 1.58 | 0.02 | 3.097 | 0.536 | 24.44 | 28.1 |
| 4.6 | 9.13 | 9.05 | 10.83 | 0.00 | 1.49 | 6.61 | 2.25 | -0.08 | 3.158 | 0.546 | 25.46 | 28.8 |
| 4.7 | 9.47 | 8.69 | 11.27 | 0.10 | 2.38 | 7.79 | 3.23 | -0.19 | 3.209 | 0.696 | 33.14 | 30.1 |
| 4.8 | 9.43 | 7.34 | 11.64 | 0.31 | 3.23 | 7.87 | 4.41 | -0.06 | 3.183 | 0.812 | 39.52 | 30.6 |
| 4.9 | 9.04 | 6.53 | 11.39 | 0.17 | 3.93 | 7.70 | 5.90 | 0.04 | 3.138 | 0.931 | 46.24 | 30.8 |
| 5.0 | 8.83 | 6.20 | 10.73 | 0.25 | 4.13 | 6.95 | 7.06 | -0.06 | 3.090 | 0.979 | 49.60 | 30.4 |
| 5.1 | 8.90 | 6.53 | 9.71 | 0.35 | 4.70 | 7.18 | 8.00 | 0.06 | 3.087 | 1.073 | 55.48 | 31.0 |
| 5.2 | 8.59 | 6.18 | 8.70 | 0.31 | 5.34 | 7.52 | 8.22 | 0.19 | 3.028 | 1.161 | 61.17 | 31.3 |
| 5.3 | 8.28 | 5.99 | 8.21 | 0.23 | 5.91 | 7.83 | 8.77 | 0.30 | 3.008 | 1.248 | 67.01 | 31.9 |
| 5.4 | 7.68 | 5.45 | 6.65 | 0.04 | 6.21 | 8.27 | 8.90 | 0.26 | 2.899 | 1.344 | 73.58 | 32.0 |
| 5.5 | 7.77 | 4.74 | 6.50 | 0.09 | 6.77 | 8.67 | 8.20 | 0.17 | 2.868 | 1.374 | 76.58 | 32.3 |
| 5.6 | 6.51 | 3.67 | 6.31 | 0.03 | 7.61 | 8.28 | 8.46 | 0.14 | 2.766 | 1.467 | 83.26 | 32.6 |
| 5.7 | 5.72 | 3.75 | 6.12 | 0.20 | 7.01 | 7.89 | 8.72 | 0.07 | 2.705 | 1.455 | 84.08 | 31.9 |
| 5.8 | 6.02 | 3.67 | 5.80 | 0.18 | 6.87 | 8.20 | 9.20 | 0.21 | 2.717 | 1.489 | 87.52 | 32.4 |
| 5.9 | 5.78 | 3.08 | 5.05 | 0.23 | 8.04 | 9.01 | 9.98 | 0.26 | 2.717 | 1.658 | 99.14 | 34.6 |
| 6.0 | 4.39 | 1.63 | 3.88 | 0.06 | 8.17 | 9.19 | 10.03 | 0.38 | 2.550 | 1.790 | 108.84 | 35.7 |
| 6.1 | 4.07 | 0.04 | 3.42 | 0.01 | 8.17 | 8.75 | 10.36 | 0.16 | 2.443 | 1.860 | 115.03 | 36.8 |
| 6.2 | 2.51 | -1.18 | 1.50 | 0.35 | 8.81 | 7.01 | 11.34 | 0.21 | 2.241 | 2.020 | 126.91 | 39.3 |
| 6.3 | 0.69 | -0.67 | -1.55 | 0.25 | 7.39 | 5.25 | 9.89 | 0.68 | 1.873 | 2.005 | 128.01 | 38.6 |
| 6.4 | 0.75 | 0.17 | -1.91 | -0.10 | 5.55 | 5.03 | 6.72 | 0.64 | 1.650 | 1.748 | 113.36 | 34.3 |
| 6.5 | 1.42 | -0.06 | -0.75 | -0.16 | 4.91 | 4.83 | 5.42 | 0.70 | 1.622 | 1.558 | 102.64 | 30.4 |
| 6.6 | 1.65 | 0.28 | -0.14 | -0.54 | 4.72 | 4.33 | 5.00 | 0.71 | 1.630 | 1.436 | 96.06 | 27.7 |
| 6.7 | 1.69 | 0.11 | 0.29 | -0.75 | 4.34 | 4.19 | 4.62 | 0.34 | 1.603 | 1.368 | 92.89 | 26.5 |
| 6.8 | 2.08 | 0.35 | 0.65 | -0.69 | 3.98 | 3.41 | 4.62 | 0.06 | 1.607 | 1.245 | 85.83 | 23.9 |
| 6.9 | 2.44 | 0.96 | 0.44 | -0.53 | 4.13 | 3.32 | 4.57 | -0.08 | 1.656 | 1.209 | 84.56 | 22.9 |
| 7.0 | 2.25 | 1.07 | 0.48 | -0.54 | 4.27 | 3.54 | 3.85 | -0.06 | 1.636 | 1.188 | 84.28 | 22.5 |
| 7.1 | 2.22 | 0.97 | 0.97 | -0.55 | 3.87 | 3.22 | 3.73 | -0.37 | 1.620 | 1.113 | 80.09 | 20.6 |
| 7.2 | 2.51 | 1.42 | 0.88 | -0.23 | 3.85 | 3.14 | 3.60 | -0.45 | 1.656 | 1.066 | 77.79 | 19.5 |
| 7.3 | 2.50 | 1.36 | 1.05 | -0.06 | 3.94 | 3.42 | 3.07 | -0.36 | 1.656 | 1.050 | 77.69 | 19.1 |
| 7.4 | 2.30 | 1.03 | 1.56 | -0.05 | 3.80 | 3.18 | 2.69 | -0.28 | 1.619 | 0.995 | 74.65 | 17.7 |
| 7.5 | 2.54 | 1.22 | 2.27 | 0.06 | 3.34 | 2.54 | 2.58 | -0.32 | 1.654 | 0.852 | 64.78 | 15.1 |
| 7.6 | 3.00 | 1.73 | 2.96 | 0.16 | 3.37 | 2.45 | 3.00 | -0.16 | 1.798 | 0.818 | 62.99 | 15.5 |
| 7.7 | 3.25 | 2.03 | 2.98 | 0.13 | 3.55 | 2.32 | 3.65 | -0.13 | 1.864 | 0.851 | 66.40 | 16.3 |
| 7.8 | 3.46 | 2.65 | 2.84 | 0.16 | 3.70 | 2.42 | 3.70 | -0.03 | 1.925 | 0.850 | 67.18 | 16.9 |
| 7.9 | 3.71 | 3.06 | 3.06 | 0.11 | 4.03 | 2.81 | 3.90 | 0.00 | 2.016 | 0.888 | 71.08 | 18.4 |
| 8.0 | 3.77 | 3.32 | 2.91 | 0.11 | 4.48 | 3.47 | 4.12 | 0.02 | 2.069 | 0.973 | 78.86 | 20.2 |
| 8.1 | 3.48 | 2.97 | 3.05 | 0.06 | 5.02 | 4.25 | 4.12 | 0.10 | 2.078 | 1.074 | 88.14 | 21.7 |
| 8.2 | 3.13 | 2.19 | 3.26 | -0.03 | 4.94 | 4.33 | 4.38 | -0.01 | 2.029 | 1.121 | 93.17 | 22.3 |
| 8.3 | 3.28 | 1.91 | 3.44 | 0.13 | 5.16 | 3.92 | 4.90 | -0.10 | 2.043 | 1.140 | 95.88 | 22.7 |
| 8.4 | 2.89 | 2.09 | 3.11 | 0.33 | 5.62 | 3.63 | 5.54 | 0.10 | 2.038 | 1.209 | 102.94 | 23.5 |
| 8.5 | 2.48 | 2.45 | 2.75 | 0.13 | 5.55 | 3.81 | 5.77 | 0.38 | 2.026 | 1.244 | 107.15 | 24.1 |
| 8.6 | 2.43 | 2.29 | 2.46 | -0.03 | 5.60 | 4.30 | 6.17 | 0.27 | 2.032 | 1.318 | 114.90 | 25.5 |
| 8.7 | 2.18 | 1.93 | 1.74 | -0.03 | 5.94 | 4.28 | 6.51 | 0.45 | 1.982 | 1.407 | 124.03 | 26.8 |
| 8.8 | 1.60 | 1.89 | 1.18 | -0.51 | 6.09 | 4.19 | 6.40 | 0.35 | 1.914 | 1.451 | 129.43 | 27.5 |
| 8.9 | 1.10 | 2.07 | 0.52 | -0.40 | 5.97 | 4.37 | 6.63 | -0.14 | 1.873 | 1.510 | 136.19 | 28.8 |
| 9.0 | 0.66 | 1.67 | -0.58 | -0.11 | 5.67 | 4.97 | 6.03 | -0.01 | 1.757 | 1.581 | 144.24 | 30.7 |
| 9.1 | 0.49 | 1.03 | -0.66 | -0.31 | 5.47 | 4.85 | 5.10 | 0.08 | 1.649 | 1.559 | 143.81 | 30.5 |
| 9.2 | 0.07 | 0.48 | -0.66 | -0.37 | 5.22 | 4.64 | 4.76 | -0.17 | 1.555 | 1.567 | 146.13 | 31.0 |
| 9.3 | -0.01 | 0.39 | -0.77 | -0.18 | 4.71 | 3.90 | 4.28 | -0.32 | 1.444 | 1.488 | 140.25 | 29.6 |
| 9.4 | 0.13 | 0.65 | -0.55 | 0.03 | 4.49 | 3.82 | 3.77 | -0.28 | 1.432 | 1.406 | 133.95 | 27.7 |
| 9.5 | 0.16 | 0.72 | -0.16 | 0.13 | 4.59 | 3.76 | 3.73 | -0.07 | 1.461 | 1.376 | 132.53 | 26.6 |
| 9.6 | -0.34 | 0.61 | -0.34 | -0.05 | 4.48 | 4.03 | 3.84 | 0.03 | 1.430 | 1.438 | 139.94 | 28.4 |
| 9.7 | -0.36 | 0.21 | -0.39 | -0.07 | 3.91 | 3.78 | 3.45 | -0.04 | 1.330 | 1.396 | 137.25 | 28.0 |
| 9.8 | -0.21 | 0.25 | -0.18 | -0.15 | 3.81 | 3.57 | 3.35 | -0.09 | 1.329 | 1.345 | 133.60 | 26.6 |
| 9.9 | -0.33 | 0.03 | -0.24 | -0.05 | 3.67 | 3.49 | 3.38 | -0.23 | 1.291 | 1.360 | 136.47 | 27.3 |
| 10.0 | -0.31 | -0.04 | -0.38 | 0.11 | 3.39 | 3.06 | 3.16 | -0.19 | 1.219 | 1.315 | 133.28 | 26.7 |
| 10.1 | -0.26 | 0.13 | -0.35 | 0.15 | 3.18 | 2.84 | 2.84 | -0.01 | 1.182 | 1.248 | 127.72 | 25.2 |
| 10.2 | -0.08 | 0.26 | -0.08 | 0.02 | 2.98 | 2.68 | 2.58 | 0.07 | 1.179 | 1.164 | 120.35 | 22.8 |
| 10.3 | 0.11 | 0.43 | 0.22 | -0.10 | 3.00 | 2.62 | 2.64 | -0.02 | 1.228 | 1.121 | 116.99 | 21.0 |
| 10.4 | 0.09 | 0.53 | 0.24 | 0.00 | 3.11 | 2.57 | 2.80 | -0.16 | 1.251 | 1.130 | 119.10 | 21.1 |
| 10.5 | -0.09 | 0.65 | 0.08 | 0.10 | 3.04 | 2.61 | 2.76 | -0.01 | 1.230 | 1.139 | 121.21 | 21.6 |
| 10.6 | -0.04 | 0.73 | 0.15 | -0.06 | 2.73 | 2.61 | 2.49 | 0.01 | 1.206 | 1.082 | 116.28 | 20.4 |
| 10.7 | 0.21 | 0.80 | 0.42 | -0.05 | 2.81 | 2.77 | 2.56 | -0.11 | 1.271 | 1.067 | 115.73 | 19.4 |
| 10.8 | 0.00 | 0.70 | 0.33 | 0.02 | 2.90 | 2.82 | 2.68 | -0.13 | 1.257 | 1.114 | 121.93 | 20.8 |
| 10.9 | -0.08 | 0.69 | 0.29 | 0.07 | 2.68 | 2.89 | 2.56 | -0.12 | 1.231 | 1.102 | 121.72 | 20.7 |
| 11.0 | -0.01 | 0.48 | 0.40 | 0.13 | 2.55 | 2.92 | 2.54 | -0.09 | 1.219 | 1.094 | 121.92 | 20.5 |
| 11.1 | 0.03 | 0.43 | 0.42 | 0.12 | 2.54 | 2.84 | 2.64 | -0.01 | 1.220 | 1.095 | 123.18 | 20.5 |
| 11.2 | -0.06 | 0.23 | 0.29 | 0.10 | 2.44 | 2.84 | 2.63 | -0.01 | 1.182 | 1.116 | 126.68 | 21.4 |
| 11.3 | -0.02 | 0.08 | 0.26 | 0.09 | 2.27 | 2.54 | 2.54 | 0.02 | 1.131 | 1.082 | 123.93 | 20.9 |
| 11.4 | 0.06 | 0.22 | 0.26 | 0.10 | 2.17 | 2.34 | 2.45 | 0.00 | 1.119 | 1.035 | 119.56 | 19.6 |
| 11.5 | 0.16 | 0.30 | 0.32 | 0.10 | 2.09 | 2.33 | 2.40 | 0.08 | 1.128 | 1.007 | 117.39 | 18.7 |
| 11.6 | 0.24 | 0.26 | 0.34 | 0.01 | 2.08 | 2.24 | 2.39 | 0.05 | 1.126 | 0.994 | 116.82 | 18.2 |
| 11.7 | 0.26 | 0.36 | 0.34 | 0.06 | 2.06 | 2.11 | 2.36 | -0.01 | 1.123 | 0.969 | 114.95 | 17.5 |
| 11.8 | 0.27 | 0.47 | 0.35 | 0.11 | 2.00 | 2.13 | 2.37 | 0.05 | 1.131 | 0.958 | 114.58 | 17.2 |
| 11.9 | 0.37 | 0.47 | 0.30 | 0.08 | 1.91 | 2.12 | 2.30 | 0.10 | 1.123 | 0.940 | 113.32 | 16.7 |
| 12.0 | 0.47 | 0.51 | 0.39 | 0.05 | 1.94 | 2.08 | 2.26 | 0.12 | 1.141 | 0.919 | 111.72 | 15.9 |
| 12.1 | 0.51 | 0.57 | 0.37 | 0.01 | 1.98 | 2.11 | 2.31 | 0.12 | 1.155 | 0.923 | 113.16 | 15.9 |
| 12.2 | 0.50 | 0.55 | 0.35 | 0.00 | 2.01 | 2.13 | 2.28 | 0.11 | 1.152 | 0.929 | 114.86 | 16.1 |
| 12.5 | 0.47 | 0.52 | 0.25 | -0.12 | 2.00 | 2.22 | 2.22 | 0.02 | 1.140 | 0.942 | 119.36 | 16.6 |
| 13.0 | 0.51 | 0.42 | 0.09 | -0.03 | 1.78 | 1.76 | 2.01 | -0.03 | 1.054 | 0.878 | 115.69 | 15.6 |
| 13.5 | 0.53 | 0.59 | 0.26 | -0.04 | 1.76 | 1.75 | 1.67 | 0.04 | 1.059 | 0.815 | 111.50 | 13.7 |
| 14.0 | 0.60 | 0.59 | 0.46 | -0.02 | 1.61 | 1.61 | 1.51 | 0.02 | 1.054 | 0.748 | 106.11 | 11.8 |
| 14.5 | 0.68 | 0.72 | 0.61 | 0.00 | 1.65 | 1.50 | 1.57 | 0.01 | 1.091 | 0.720 | 105.79 | 10.8 |
| 15.0 | 0.54 | 0.70 | 0.60 | -0.04 | 1.52 | 1.62 | 1.49 | 0.08 | 1.066 | 0.723 | 109.93 | 11.0 |
| 15.5 | 0.74 | 0.63 | 0.58 | -0.04 | 1.28 | 1.40 | 1.39 | -0.01 | 1.038 | 0.653 | 102.57 | 9.4 |
| 16.0 | 0.85 | 0.79 | 0.72 | 0.03 | 1.40 | 1.33 | 1.47 | -0.04 | 1.094 | 0.639 | 103.60 | 8.7 |
| 16.5 | 0.92 | 0.93 | 0.74 | -0.06 | 1.37 | 1.19 | 1.36 | 0.08 | 1.103 | 0.593 | 99.18 | 7.6 |
| 17.0 | 0.92 | 1.09 | 0.77 | -0.11 | 1.47 | 1.47 | 1.40 | 0.00 | 1.149 | 0.629 | 108.35 | 8.5 |
| 17.5 | 0.73 | 0.85 | 0.66 | -0.09 | 1.23 | 1.40 | 1.09 | -0.05 | 1.048 | 0.591 | 104.85 | 7.8 |
| 18.0 | 1.04 | 1.11 | 1.04 | -0.08 | 1.11 | 1.21 | 1.07 | -0.04 | 1.144 | 0.494 | 90.06 | 5.5 |
| 18.5 | 1.18 | 1.12 | 1.16 | -0.03 | 1.36 | 1.44 | 1.38 | -0.11 | 1.216 | 0.572 | 107.32 | 7.1 |
| 19.0 | 1.09 | 1.03 | 1.00 | 0.14 | 1.41 | 1.25 | 1.40 | -0.02 | 1.173 | 0.577 | 111.17 | 7.3 |
| 19.5 | 1.20 | 1.30 | 1.03 | 0.03 | 1.36 | 1.35 | 1.25 | -0.05 | 1.214 | 0.545 | 107.66 | 6.6 |
| 20.0 | 1.32 | 1.37 | 1.21 | 0.11 | 1.67 | 1.80 | 1.49 | 0.03 | 1.304 | 0.634 | 128.50 | 8.7 |
| 20.5 | 1.32 | 1.15 | 1.38 | 0.10 | 1.93 | 1.79 | 1.73 | 0.04 | 1.324 | 0.686 | 142.44 | 9.8 |
| 21.0 | 0.78 | 0.99 | 0.93 | 0.03 | 2.25 | 2.69 | 2.44 | 0.12 | 1.327 | 0.928 | 197.56 | 15.4 |
| 21.5 | 0.46 | 0.31 | 0.34 | -0.14 | 1.85 | 1.93 | 1.91 | -0.06 | 1.073 | 0.883 | 192.49 | 15.6 |
| 22.0 | 0.51 | 0.57 | 0.57 | 0.03 | 2.19 | 1.88 | 1.93 | -0.03 | 1.146 | 0.873 | 194.68 | 14.6 |
| 22.5 | 0.22 | 0.50 | 0.40 | 0.02 | 1.84 | 1.92 | 1.92 | 0.02 | 1.073 | 0.882 | 201.03 | 15.5 |
| 23.0 | -0.22 | -0.16 | -0.33 | -0.06 | 1.79 | 2.30 | 1.92 | 0.09 | 0.944 | 1.061 | 247.42 | 23.1 |
| 23.5 | -0.13 | -0.37 | -0.47 | 0.10 | 1.77 | 1.75 | 1.76 | -0.08 | 0.855 | 1.028 | 244.79 | 24.0 |
| 24.0 | -0.43 | -0.52 | -0.42 | 0.02 | 1.28 | 1.21 | 1.19 | 0.00 | 0.651 | 0.940 | 228.54 | 27.9 |
| 24.5 | -0.23 | -0.20 | -0.21 | -0.03 | 1.07 | 1.06 | 1.02 | -0.02 | 0.654 | 0.801 | 198.79 | 22.5 |
| 25.0 | -0.13 | -0.15 | -0.18 | 0.00 | 0.99 | 0.97 | 0.96 | -0.02 | 0.645 | 0.755 | 191.43 | 21.3 |

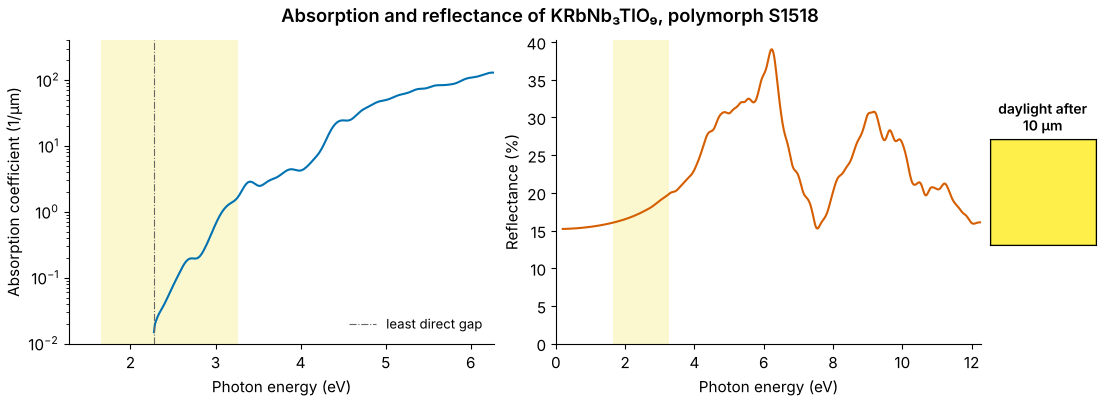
The absorption coefficient of the mean permittivity (left), and the reflectance face on as a mean over polarisations, smoothed by 0.05 eV (middle), moved up by 0.56 eV to HSE06's gap. Yellow marks the visible range. The square is the colour of daylight after 10 µm of the crystal, with no loss to reflection.

Daylight that has passed 10 µm of the crystal has the CIELAB coordinates L* 94, a* -7, b* 79, which is yellow. With no shift it has L* 50, a* 33, b* 85, which is orange. Daylight and the eye are the CIE's standards, D65 and the observer of 1931.

These are the most prominent peaks of the mean ε₂ between bands below 12 eV, after smoothing by 0.1 eV. The shares are those of the transitions within 0.25 eV of each, by the shells on which they start and end.

| Energy (eV) | ε₂ | Largest shares |
| --- | --- | --- |
| 6.04 | 9.04 | O p → Nb d 67% and O p → O p 20% |
| 8.86 | 5.58 | O p → Nb d 45%, O p → O p 12% and O p → Tl p 12% |

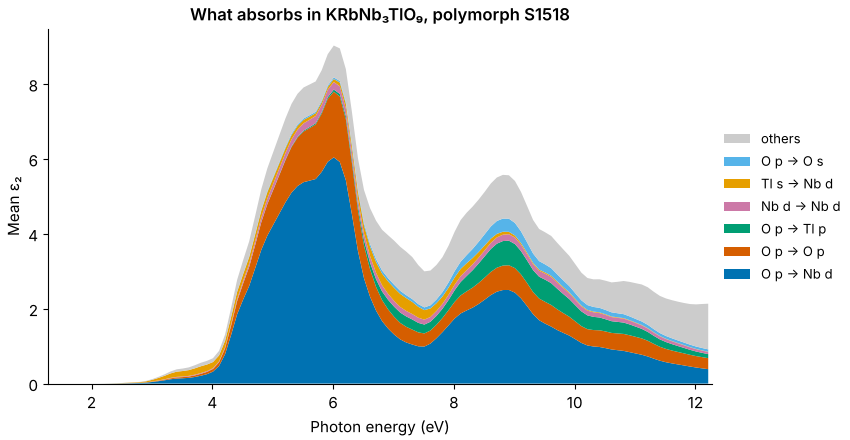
The mean ε₂, moved up by 0.56 eV to HSE06's gap, smoothed by 0.1 eV and split by the shells on which its transitions start and end. The shares are those at the coarser mesh's points, by the states' weights in the atoms' spheres.

#### Energy loss and films

A fast electron loses energy in proportion to −Im(1/ε), which peaks at a plasmon, where ε₁ passes through zero. A peak at which ε₁ stays far from zero comes from transitions between bands, and the main plasmon can lie above the range shown. Local fields, which are left out, move such peaks, and transitions above 30 eV count here only by their static part. The curve is highest near the end of its range, and isn't reliable there, since local fields can damp such a rise strongly and the calculated bands are running out.

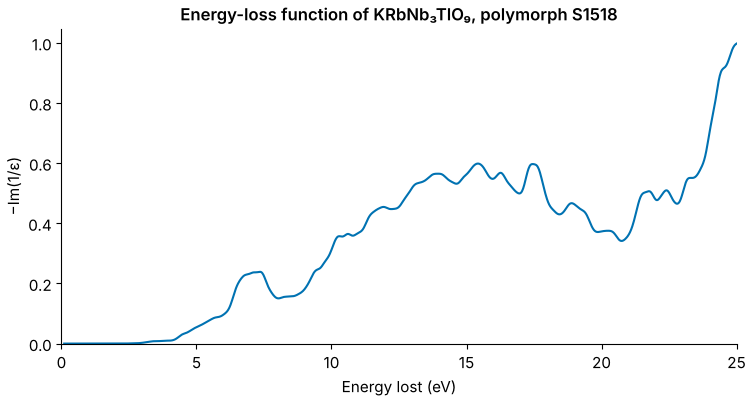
The loss function of the mean permittivity, as fast electrons would see it at small angles, moved up by 0.56 eV to HSE06's gap, smoothed by 0.1 eV.

| Peak (eV) | −Im(1/ε) | ε₁ there | ε₂ there |
| --- | --- | --- | --- |
| 15.42 | 0.60 | 0.62 | 1.38 |

A free-standing film of thickness d passes the share |(1 − r²) e^(iδ) / (1 − r² e^(2iδ))|² of the light, with r = (√ε − 1)/(√ε + 1) and δ = 2π √ε d/λ. The table gives it in %, for the mean permittivity.

| Wavelength (nm) | 50 nm | 200 nm | 1000 nm |
| --- | --- | --- | --- |
| 193 | 0.4 | 0.0 | 0.0 |
| 248 | 4.4 | 0.0 | 0.0 |
| 355 | 54.4 | 49.8 | 5.2 |
| 405 | 48.9 | 40.5 | 23.5 |
| 486 | 48.9 | 97.0 | 83.6 |
| 589 | 53.3 | 54.4 | 93.6 |
| 656 | 56.7 | 52.6 | 77.2 |
| 1064 | 74.2 | 87.4 | 60.2 |
| 1550 | 85.3 | 55.8 | 98.4 |
| 2500 | 93.6 | 58.6 | 81.4 |

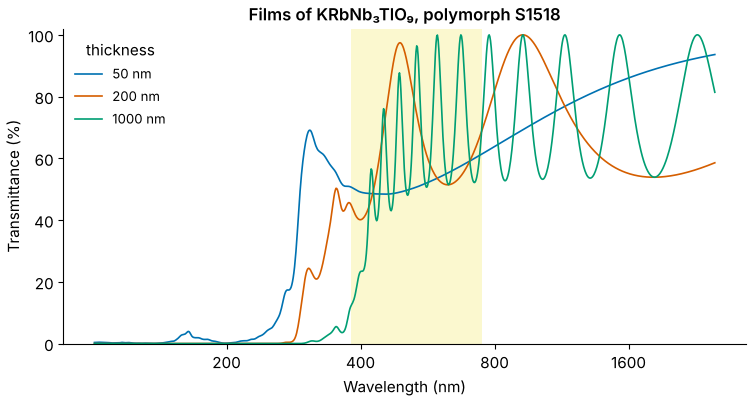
The transmittance of free-standing films of fine grains, with their interference fringes, moved up by 0.56 eV to HSE06's gap. Yellow marks the visible range.

#### Refractive index

Under the gap the principal indices are the roots of the tensor's eigenvalues, and the birefringence is the greatest less the least. The lattice's part, which lowers the index in the infrared, is left out.

| Wavelength (nm) | Least | Middle | Greatest | Mean | Birefringence |
| --- | --- | --- | --- | --- | --- |
| 589 | 2.291 | 2.410 | 2.440 | 2.380 | 0.148 |
| 656 | 2.273 | 2.388 | 2.412 | 2.357 | 0.139 |
| 1064 | 2.230 | 2.336 | 2.351 | 2.306 | 0.121 |
| 1550 | 2.217 | 2.321 | 2.334 | 2.291 | 0.117 |
| 2500 | 2.211 | 2.313 | 2.325 | 2.283 | 0.114 |
| 5000 | 2.207 | 2.309 | 2.320 | 2.279 | 0.113 |

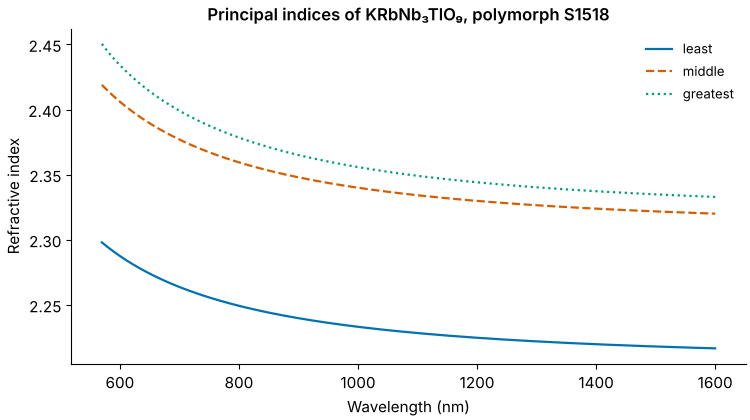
The three principal refractive indices where the crystal doesn't absorb by direct transitions, moved up by 0.56 eV to HSE06's gap. The lattice's part is left out.

Up to 1.71 eV the mean permittivity fits Sellmeier's form n² = 2.7374 + 2.4535 λ²/(λ² − 0.05634), with λ in µm, and misses by 3.4e-05 as a root mean square. From it come the group index, n − λ dn/dλ, and the dispersion of the group velocity, λ³/(2πc²) d²n/dλ². The lattice's part, which turns the dispersion negative in the infrared, is left out.

| Wavelength (nm) | Index | Group index | Dispersion (fs²/mm) |
| --- | --- | --- | --- |
| 1064 | 2.306 | 2.365 | 352 |
| 1550 | 2.291 | 2.318 | 223 |
| 2500 | 2.283 | 2.293 | 132 |

#### Excitons

The gap is indirect, so this is the exciton between the two band edges, and not the one that light makes directly. The band structure's run gave the edges' curvatures along x, y and z, as inverse masses in units of the free electron's: 0.997, 1.291, 0.787 for holes and 1.354, 2.688, 1.123 for electrons. Their means are 1.025 and 1.722, so the reduced mass is μ = 1/(1.025 + 1.722) = 0.364. With the electronic permittivity ε = 5.19, the hydrogen model binds an exciton by 13.606 eV × μ/ε² = 184 meV, at a radius of 0.529 Å × ε/μ = 7.5 Å. That radius is under 8 Å, the least at which the model is trusted here, so the number only says that the exciton is tightly bound.

#### As a solar absorber

A film of thickness d with a mirror behind it absorbs the share 1 − exp(−2αd) of each energy in the standard spectrum AM1.5G (ASTM G173, 1000 W/m²), which gives its short-circuit current J. Its dark current is taken as the emission of a perfect absorber with its gap of 1.9971 eV, without spin–orbit coupling, at 300 K: J₀ = 2πq (kT)³ (x² + 2x + 2) exp(−x)/(h³c²) = 4.72e-28 mA/cm², with q the electron's charge and x the gap over kT. So a weak edge lowers the current, and isn't allowed to raise the open-circuit voltage, V = kT ln(J/J₀ + 1)/q. The efficiency is the greatest power on the diode's curve, J × V × the fill factor, over the sunlight's. All the sunlight above the gap would give 14.7 mA/cm² and 22.9%, which is Shockley and Queisser's limit. Defects, reflection and transport are left out.

| Thickness (nm) | J (mA/cm²) | Share of the light above the gap (%) | V (V) | Fill factor | Efficiency (%) |
| --- | --- | --- | --- | --- | --- |
| 50 | 0.42 | 3 | 1.604 | 0.918 | 0.6 |
| 100 | 0.78 | 5 | 1.620 | 0.919 | 1.2 |
| 200 | 1.33 | 9 | 1.634 | 0.920 | 2.0 |
| 500 | 2.38 | 16 | 1.649 | 0.920 | 3.6 |
| 1000 | 3.38 | 23 | 1.658 | 0.921 | 5.2 |
| 2000 | 4.58 | 31 | 1.666 | 0.921 | 7.0 |
| 5000 | 6.39 | 44 | 1.675 | 0.921 | 9.9 |

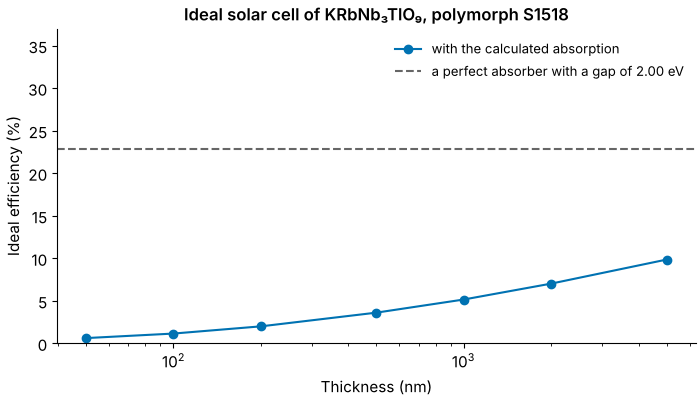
An ideal solar cell's efficiency against the film's thickness, with two passes of the light and a perfect absorber's dark current.

#### Error bars

Each value was found again from the coarser mesh's spectrum, and with the gap raised by its own error bar. Its error bar is the root of the sum of the two changes' squares. That covers the sampling of the Brillouin zone alone. The last column has each value with r²SCAN+rVV10's own gap, and so shows how much it hangs on the functional. Neither covers excitons, local fields or the lattice's motion.

|  | Finer mesh | Coarser mesh | Gap raised by its error bar | ± | With no shift |
| --- | --- | --- | --- | --- | --- |
| Mean electronic permittivity after the shift | 5.191 | 5.192 | 5.189 | 0.002 | 5.537 |
| Least principal permittivity | 4.868 | 4.868 | 4.866 | 0.002 | 5.169 |
| Greatest principal permittivity | 5.378 | 5.380 | 5.375 | 0.003 | 5.761 |
| Mean index at 589 nm | 2.3803 | 2.3807 | 2.3796 | 0.0008 | – |
| Birefringence at 589 nm without local fields | 0.1484 | 0.1496 | 0.1482 | 0.0012 | – |
| Energy at which absorption first reaches 1 per µm (eV) | 3.077 | 3.111 | 3.081 | 0.034 | 2.575 |
| Absorption 0.5 eV above the least direct gap (1/µm) | 0.20 | 0.18 | 0.20 | 0.02 | 0.15 |
| Absorption 1 eV above the least direct gap (1/µm) | 1.77 | 1.65 | 1.78 | 0.12 | 1.45 |
| Ideal solar efficiency of a 500 nm film (%) | 3.61 | 3.77 | 3.59 | 0.16 | 7.04 |
| Ideal solar efficiency of a 2 µm film (%) | 7.03 | 7.29 | 6.98 | 0.27 | 12.01 |
| Solar limit of a perfect absorber with the same gap (%) | 22.90 | 22.90 | 22.81 | 0.09 | 32.94 |
| Reflectance at 589 nm (%) | 16.67 | 16.68 | 16.66 | 0.01 | 18.37 |

The error bar of HSE06's gaps is the 0.0040 eV between its two meshes, and covers the mesh alone.

#### Limits

The least gap is 0.28 eV under the least direct one, and absorption between the two, which needs a phonon, is left out.

The shift rests on HSE06. Another hybrid can give another gap, which the error bars don't cover.

The exciton's radius is too small for the hydrogen model, so its binding is only a rough size.

Local fields differ between the axes, so they can change the birefringence by far more than its error bar here. A self-consistent response to a field includes them, and this spectrum doesn't.

Gaussians at a few k-points give the absorption just above the edge as separate bumps, and what they spill under the least direct gap is cut from ε₂ but kept in ε₁. So the onset and any thin film's efficiency are rough.



Further known sources of error: the limited number of empty bands.

## Carrier masses of KRbNb3TlO9 (S1518)

The bands are VASP's, in r²SCAN, with a Hubbard U where the polymorph has one.

The values are those of state S1518, which stands for the polymorph.

### The bands

The cell, in Å, is the one relaxed in r²SCAN+rVV10, with 30 atoms. Tensors below are in its Cartesian frame, directions in square brackets are the nearest short multiples of its vectors, within 8°, and k-points are fractions of its reciprocal vectors.

```
    5.7912    -3.9761    -0.5171
    5.7912     3.9761    -0.5171
   -2.0984     0.0000     8.8921
```

The density was found in r²SCAN without spin–orbit coupling, in VASP, with plane waves to 500 eV on a 4×4×3 mesh. rVV10, which serves the forces, is left out. The last run stopped on the change in energy, with the density's residual still at 0.022.

VASP printed these iterations, with the energy, its change and the residuals:

```
       N       E                     dE             d eps       ncg     rms          rms(c)
DAV:   1    -0.498222077279E+03   -0.49822E+03   -0.68427E+00  6600   0.152E+01    0.358E+01
DAV:   2    -0.498145422879E+03    0.76654E-01   -0.51283E-01  9810   0.515E+00    0.175E+01
DAV:   3    -0.498141135814E+03    0.42871E-02   -0.10044E-01  9420   0.170E+00    0.275E+00
DAV:   4    -0.498141741306E+03   -0.60549E-03   -0.10175E-02 10230   0.475E-01    0.280E+00
DAV:   5    -0.498142349389E+03   -0.60808E-03   -0.24503E-03  9250   0.312E-01    0.432E-01
DAV:   6    -0.498142317312E+03    0.32077E-04   -0.61752E-04  8000   0.151E-01    0.499E-01
DAV:   7    -0.498142328530E+03   -0.11218E-04   -0.95045E-05  4440   0.745E-02    0.362E-01
DAV:   8    -0.498142307965E+03    0.20565E-04   -0.15600E-04  4940   0.880E-02    0.221E-01
DAV:   9    -0.498142309601E+03   -0.16354E-05   -0.50664E-05  4000   0.593E-02
   1 F= -.49814231E+03 E0= -.49814231E+03  d E =-.786468E-99
```

Transport needs the bands' slopes within a few kT of each edge, which a uniform mesh smooths over where a valley is narrow. So the levels were found on a 6×6×6 mesh, and its spacing was then halved, up to three times, wherever a band bends sharply near an edge. That gave 119 distinct k-points, 68 of them on the uniform mesh. 3 valence and 6 conduction bands come within 1.2 eV of the edges, and BoltzTraP2 fitted each by a Fourier series that reaches 96 Å in real space. The density, the levels and the fit took 779 s on 60 CPUs (Intel Xeon).

These are the levels in eV that VASP returned at the 118 k-points that come nearest to either edge, with the nearest first. V1 is the highest valence level and C1 the lowest conduction level.

| k | V3 | V2 | V1 | C1 | C2 | C3 |
| --- | --- | --- | --- | --- | --- | --- |
| (0.5, 0.5, 0.5) | 3.9797 | 4.3374 | 5.1764 | 6.9002 | 7.3686 | 7.4076 |
| (0, 0, 0) | 3.9009 | 3.9667 | 4.7253 | 6.6224 | 7.1248 | 7.1361 |
| (0.5, 0.5, 0.417) | 3.9723 | 4.3449 | 5.1652 | 6.9143 | 7.2651 | 7.4122 |
| (0, 0, 0.083) | 3.9141 | 3.9607 | 4.7126 | 6.6377 | 7.1396 | 7.1417 |
| (0.417, 0.417, −0.417) | 3.9625 | 4.3147 | 5.1483 | 6.9559 | 7.2413 | 7.5389 |
| (0.417, 0.5, 0.5) | 3.9645 | 4.3352 | 5.1464 | 6.9142 | 7.2646 | 7.5278 |
| (0.417, 0.5, −0.417) | 3.9572 | 4.3328 | 5.1449 | 6.9435 | 7.3724 | 7.4142 |
| (0.417, 0.417, 0.5) | 3.9709 | 4.3276 | 5.1402 | 6.9111 | 7.1403 | 7.5443 |
| (0.417, 0.417, −0.333) | 3.9551 | 4.3181 | 5.1339 | 7.0263 | 7.3460 | 7.4068 |
| (0.083, 0.083, 0) | 3.9363 | 3.9609 | 4.7458 | 6.6649 | 7.1573 | 7.1822 |
| (0.5, 0.5, 0.333) | 3.9501 | 4.3691 | 5.1315 | 6.9557 | 7.1592 | 7.2953 |
| (0.083, 0.083, −0.083) | 3.9285 | 3.9428 | 4.7582 | 6.6701 | 7.1540 | 7.1799 |
| (0.417, 0.5, 0.417) | 3.9600 | 4.3524 | 5.1262 | 6.9127 | 7.1603 | 7.3909 |
| (0, 0.083, 0) | 3.9158 | 3.9533 | 4.7225 | 6.6771 | 7.0759 | 7.1828 |
| (0.417, 0.5, −0.333) | 3.9395 | 4.3472 | 5.1215 | 6.9993 | 7.2782 | 7.3358 |
| (0.083, 0.083, 0.083) | 3.9621 | 3.9741 | 4.7087 | 6.6820 | 7.1950 | 7.2016 |
| (0, 0, 0.167) | 3.9359 | 3.9579 | 4.6760 | 6.6826 | 7.1634 | 7.1831 |
| (0, 0.083, −0.083) | 3.9187 | 3.9411 | 4.7221 | 6.6864 | 7.0810 | 7.1857 |
| (0.417, 0.417, 0.417) | 3.9725 | 4.3550 | 5.1098 | 6.8938 | 7.0566 | 7.4069 |
| (0, 0.083, 0.083) | 3.9361 | 3.9550 | 4.6974 | 6.6941 | 7.0980 | 7.1975 |
| (0.083, 0.083, −0.167) | 3.9038 | 3.9561 | 4.7460 | 6.6969 | 7.1858 | 7.1952 |
| (0.417, 0.417, −0.25) | 3.9431 | 4.3430 | 5.0972 | 7.1194 | 7.2736 | 7.3185 |
| (0.417, 0.5, 0.333) | 3.9438 | 4.3865 | 5.0850 | 6.9391 | 7.0745 | 7.2840 |
| (0.5, 0.5, 0.25) | 3.9150 | 4.4144 | 5.0775 | 7.0220 | 7.0727 | 7.2230 |
| (0, 0.083, −0.167) | 3.9119 | 3.9515 | 4.6966 | 6.7215 | 7.1133 | 7.2085 |
| (0.417, 0.5, −0.25) | 3.9134 | 4.3827 | 5.0771 | 7.0792 | 7.1713 | 7.2522 |
| (0.083, 0.083, 0.167) | 3.9601 | 4.0385 | 4.6501 | 6.7224 | 7.2435 | 7.2637 |
| (0.333, 0.333, −0.333) | 3.9325 | 4.2464 | 5.0703 | 7.0942 | 7.1172 | 7.6338 |
| (0.333, 0.5, 0.5) | 3.9202 | 4.3275 | 5.0619 | 6.9650 | 7.1857 | 7.5343 |
| (0, 0.083, 0.167) | 3.9394 | 3.9892 | 4.6489 | 6.7376 | 7.1460 | 7.2355 |
| (0.417, 0.417, 0.333) | 3.9634 | 4.3992 | 5.0590 | 6.9045 | 6.9949 | 7.3100 |
| (0.333, 0.5, −0.333) | 3.9063 | 4.3227 | 5.0575 | 7.0756 | 7.3909 | 7.4114 |
| (0.083, 0.083, −0.25) | 3.8572 | 4.0034 | 4.7111 | 6.7446 | 7.2350 | 7.2503 |
| (0.083, 0.167, 0) | 3.9399 | 3.9918 | 4.7596 | 6.7536 | 7.1506 | 7.2695 |
| (0, 0, 0.25) | 3.9054 | 4.0225 | 4.6192 | 6.7555 | 7.2131 | 7.2531 |
| (0.083, 0.167, 0.083) | 3.9534 | 4.0457 | 4.7112 | 6.7590 | 7.2039 | 7.3048 |
| (0.083, 0.167, −0.083) | 3.9133 | 3.9741 | 4.7841 | 6.7596 | 7.1349 | 7.2599 |
| (0.333, 0.333, 0.5) | 3.9488 | 4.2992 | 5.0353 | 6.9415 | 6.9694 | 7.6374 |
| (0.167, 0.167, 0.083) | 3.9606 | 4.1261 | 4.7358 | 6.7696 | 7.3336 | 7.3660 |
| (0.083, 0.167, −0.167) | 3.8736 | 3.9860 | 4.7837 | 6.7733 | 7.1613 | 7.2757 |
| (0.167, 0.167, 0) | 3.9407 | 4.0529 | 4.7949 | 6.7751 | 7.2602 | 7.3217 |
| (0.167, 0.167, 0.167) | 3.9677 | 4.2226 | 4.6609 | 6.7800 | 7.3492 | 7.4367 |
| (0, 0.083, −0.25) | 3.8737 | 4.0056 | 4.6495 | 6.7820 | 7.1730 | 7.2591 |
| (0.083, 0.167, 0.167) | 3.9540 | 4.1318 | 4.6434 | 6.7823 | 7.2850 | 7.3685 |
| (0.333, 0.333, −0.167) | 3.9490 | 4.2762 | 5.0162 | 7.1987 | 7.3626 | 7.4001 |
| (0.167, 0.167, −0.083) | 3.9074 | 4.0179 | 4.8323 | 6.7859 | 7.2284 | 7.3047 |
| (0.083, 0.083, 0.25) | 3.9442 | 4.1368 | 4.5765 | 6.7869 | 7.3161 | 7.3545 |
| (0.5, 0.5, 0.167) | 3.8712 | 4.4795 | 5.0080 | 7.0057 | 7.1139 | 7.1907 |
| (0.167, 0.167, −0.167) | 3.8607 | 4.0192 | 4.8457 | 6.7939 | 7.2483 | 7.3153 |
| (0.167, 0.167, −0.25) | 3.8022 | 4.0483 | 4.8354 | 6.8020 | 7.3156 | 7.3545 |
| (0.333, 0.5, 0.333) | 3.9127 | 4.3962 | 4.9898 | 6.9603 | 7.0402 | 7.3004 |
| (0.167, 0.167, 0.25) | 3.9617 | 4.3185 | 4.5853 | 6.8126 | 7.2174 | 7.5344 |
| (0.167, 0.167, −0.333) | 3.7702 | 4.0971 | 4.8038 | 6.8200 | 7.3192 | 7.4231 |
| (0.333, 0.5, −0.167) | 3.8740 | 4.3999 | 4.9743 | 7.2007 | 7.2492 | 7.2793 |
| (0.083, 0.167, 0.25) | 3.9424 | 4.2303 | 4.5648 | 6.8280 | 7.3360 | 7.3937 |
| (0, 0.167, 0) | 3.9117 | 3.9766 | 4.7144 | 6.8281 | 7.0364 | 7.2465 |
| (0.167, 0.25, 0.167) | 3.9543 | 4.3313 | 4.6675 | 6.8344 | 7.2482 | 7.5219 |
| (0.25, 0.25, −0.25) | 3.8966 | 4.1385 | 4.9602 | 6.9477 | 7.3488 | 7.4279 |
| (0.25, 0.25, 0.167) | 3.9611 | 4.4173 | 4.7015 | 6.8437 | 7.1370 | 7.5268 |
| (0.167, 0.25, 0.083) | 3.9420 | 4.2378 | 4.7450 | 6.8466 | 7.3696 | 7.4161 |
| (0, 0.167, −0.167) | 3.8640 | 3.9834 | 4.7102 | 6.8507 | 7.0675 | 7.2625 |
| (0.25, 0.25, −0.167) | 3.9267 | 4.1384 | 4.9451 | 6.9722 | 7.3563 | 7.5009 |
| (0, 0, 0.333) | 3.9199 | 4.1136 | 4.5484 | 6.8539 | 7.3009 | 7.3442 |
| (0, 0.167, 0.167) | 3.9127 | 4.0793 | 4.6187 | 6.8563 | 7.1555 | 7.3183 |
| (0.167, 0.167, 0.333) | 3.9424 | 4.3604 | 4.5564 | 6.8697 | 7.0971 | 7.6584 |
| (0.25, 0.25, 0.083) | 3.9441 | 4.3297 | 4.7737 | 6.8706 | 7.2527 | 7.5227 |
| (0.333, 0.333, 0.333) | 3.9697 | 4.4090 | 4.9206 | 6.8741 | 6.9281 | 7.4339 |
| (0.167, 0.25, 0) | 3.9326 | 4.1553 | 4.8125 | 6.8753 | 7.3055 | 7.4452 |
| (0.25, 0.25, −0.083) | 3.9442 | 4.1723 | 4.9070 | 6.9583 | 7.3644 | 7.5083 |
| (0.167, 0.25, −0.25) | 3.8423 | 4.0943 | 4.8873 | 6.8936 | 7.3298 | 7.4230 |
| (0.5, 0.5, 0) | 3.7704 | 4.5845 | 4.9029 | 6.9523 | 7.1796 | 7.3369 |
| (0.167, 0.333, −0.333) | 3.8267 | 4.1779 | 4.8971 | 6.9964 | 7.2617 | 7.4815 |
| (0.167, 0.333, −0.167) | 3.8808 | 4.1718 | 4.8951 | 7.1023 | 7.2677 | 7.5303 |
| (0.167, 0.25, −0.083) | 3.9146 | 4.1006 | 4.8605 | 6.9039 | 7.2505 | 7.4169 |
| (0.167, 0.25, −0.167) | 3.8835 | 4.0817 | 4.8856 | 6.9096 | 7.2595 | 7.4219 |
| (0.167, 0.167, 0.5) | 3.8643 | 4.2331 | 4.6870 | 6.9134 | 7.0569 | 7.6481 |
| (0.333, 0.333, 0) | 3.9205 | 4.4163 | 4.8848 | 7.0567 | 7.1584 | 7.3529 |
| (0.25, 0.25, 0) | 3.9487 | 4.2402 | 4.8478 | 6.9145 | 7.3779 | 7.4541 |
| (0.333, 0.333, 0.167) | 3.9411 | 4.5241 | 4.7958 | 6.9176 | 6.9938 | 7.3465 |
| (0.167, 0.333, 0.167) | 3.9126 | 4.4363 | 4.6618 | 6.9237 | 7.1825 | 7.5166 |
| (0.333, −0.333, 0.5) | 3.7859 | 4.3157 | 4.8685 | 7.1937 | 7.5127 | 7.5503 |
| (0, 0.167, −0.333) | 3.8007 | 4.0794 | 4.6169 | 6.9313 | 7.2404 | 7.3824 |
| (0.167, 0.333, 0.333) | 3.9142 | 4.4008 | 4.6940 | 6.9336 | 7.0199 | 7.6082 |
| (0.333, 0.5, 0.167) | 3.8626 | 4.5238 | 4.8629 | 6.9895 | 7.0645 | 7.2184 |
| (0.333, 0.5, 0) | 3.8030 | 4.5401 | 4.8440 | 7.0474 | 7.2102 | 7.2604 |
| (0.333, −0.333, 0.333) | 3.7566 | 4.3499 | 4.8438 | 7.2323 | 7.2644 | 7.3912 |
| (0.167, 0.333, 0.5) | 3.8703 | 4.2621 | 4.8226 | 6.9550 | 7.0528 | 7.7594 |
| (0.167, 0.5, −0.333) | 3.7561 | 4.2827 | 4.8274 | 7.3472 | 7.3705 | 7.5985 |
| (0.167, −0.167, 0) | 3.7563 | 4.1283 | 4.6316 | 6.9732 | 7.2379 | 7.2986 |
| (0, 0.167, 0.333) | 3.8988 | 4.2485 | 4.4629 | 6.9790 | 7.3465 | 7.3915 |
| (0.167, 0.333, 0) | 3.9000 | 4.2750 | 4.8059 | 7.0158 | 7.3741 | 7.4266 |
| (0.167, −0.167, 0.167) | 3.7425 | 4.1504 | 4.5817 | 6.9949 | 7.2916 | 7.3442 |
| (0.167, 0.5, 0.5) | 3.7642 | 4.3026 | 4.8002 | 7.2314 | 7.2381 | 7.5863 |
| (0.167, 0.5, −0.167) | 3.7523 | 4.3400 | 4.7988 | 7.3970 | 7.4430 | 7.5747 |
| (0.333, −0.333, 0.167) | 3.6921 | 4.4557 | 4.7656 | 7.1490 | 7.2620 | 7.3726 |
| (0.167, 0.5, 0.333) | 3.7679 | 4.3957 | 4.7286 | 7.1770 | 7.2015 | 7.3915 |
| (0, 0.333, −0.167) | 3.6941 | 4.1853 | 4.7103 | 7.1068 | 7.3505 | 7.4678 |
| (0, 0, 0.5) | 3.9473 | 4.2553 | 4.4310 | 7.0960 | 7.1337 | 7.5712 |
| (0.167, 0.5, 0) | 3.7274 | 4.4637 | 4.7023 | 7.3013 | 7.3390 | 7.3935 |
| (0, 0.333, 0) | 3.7426 | 4.2497 | 4.6789 | 7.1025 | 7.3471 | 7.4794 |
| (0, 0.167, 0.5) | 3.8748 | 4.2321 | 4.4750 | 7.1041 | 7.1967 | 7.5192 |
| (0, 0.333, 0.167) | 3.7597 | 4.3534 | 4.5643 | 7.1106 | 7.4377 | 7.5683 |
| (0.167, −0.167, 0.333) | 3.7278 | 4.2143 | 4.4614 | 7.1146 | 7.4447 | 7.4802 |
| (0.167, −0.333, 0) | 3.5036 | 4.4122 | 4.5951 | 7.1178 | 7.5979 | 7.6798 |
| (0.167, −0.333, 0.167) | 3.5567 | 4.3746 | 4.6019 | 7.1226 | 7.6124 | 7.6400 |
| (0, 0.333, −0.333) | 3.6523 | 4.1867 | 4.6631 | 7.1235 | 7.4308 | 7.5503 |
| (0.333, −0.333, 0) | 3.6191 | 4.5688 | 4.6707 | 7.1402 | 7.2168 | 7.5573 |
| (0.167, −0.333, −0.167) | 3.6225 | 4.3808 | 4.5934 | 7.1574 | 7.6390 | 7.7807 |
| (0, 0.5, 0.333) | 3.6092 | 4.3361 | 4.6324 | 7.4577 | 7.5678 | 7.6183 |
| (0, 0.5, 0.5) | 3.6047 | 4.3079 | 4.6312 | 7.5300 | 7.5343 | 7.6603 |
| (0, 0.5, 0.167) | 3.5619 | 4.3975 | 4.6289 | 7.3957 | 7.5025 | 7.7486 |
| (0, 0.5, 0) | 3.5180 | 4.4325 | 4.6222 | 7.4010 | 7.4482 | 7.7589 |
| (0.167, 0.5, 0.167) | 3.7449 | 4.5379 | 4.6210 | 7.2124 | 7.2566 | 7.3079 |
| (0, 0.333, 0.333) | 3.7481 | 4.3982 | 4.4737 | 7.1784 | 7.3517 | 7.6597 |
| (0, 0.333, 0.5) | 3.7041 | 4.2625 | 4.5743 | 7.1956 | 7.3331 | 7.6510 |
| (0.167, −0.333, 0.333) | 3.6802 | 4.3141 | 4.5989 | 7.2043 | 7.6361 | 7.6675 |
| (0.167, −0.333, 0.5) | 3.7487 | 4.2886 | 4.5931 | 7.4207 | 7.5751 | 7.6514 |
| (0.167, −0.333, −0.333) | 3.7256 | 4.3194 | 4.5928 | 7.3031 | 7.6990 | 7.7545 |

BoltzTraP2 returned 5.1762 eV for the valence band's top and 6.6224 eV for the conduction band's bottom. Their difference is a gap of 1.446 eV, against 1.436 eV in the run that relaxed the cell, which had rVV10 and other settings. A semilocal gap is too narrow, and a hybrid functional widens it by mixing in exact exchange. In separate runs in our DFT code, the dielectric-dependent hybrid of r²SCAN made this state's gap 1.124 eV wider than r²SCAN did, so for transport the two sides were moved that much further apart. That matters only for carriers that heat excites across it, and leaves the masses as they are.

A series can swing between its points, so 40 further k-points beside the edges were calculated and kept out of the fit:

| k | V1 calculated | V1 fitted | C1 calculated | C1 fitted |
| --- | --- | --- | --- | --- |
| (0.012, −0.005, 0.007) | 4.7248 | 4.7248 | 6.6245 | 6.6242 |
| (0.009, 0.026, −0.019) | 4.7264 | 4.7264 | 6.6267 | 6.6261 |
| (−0.032, 0.016, 0.047) | 4.7200 | 4.7200 | 6.6419 | 6.6407 |
| (−0.059, 0.068, −0.038) | 4.7051 | 4.7050 | 6.7263 | 6.7300 |
| (0.012, −0.005, 0.174) | 4.6694 | 4.6694 | 6.6903 | 6.6905 |
| (0.009, 0.026, 0.148) | 4.6778 | 4.6778 | 6.6767 | 6.6764 |
| (−0.032, 0.016, 0.214) | 4.6486 | 4.6485 | 6.7315 | 6.7316 |
| (−0.059, 0.068, 0.129) | 4.6741 | 4.6750 | 6.7552 | 6.7563 |
| (0.178, 0.162, 0.007) | 4.7925 | 4.7924 | 6.7810 | 6.7809 |
| (0.175, 0.193, −0.019) | 4.8176 | 4.8175 | 6.8084 | 6.8070 |
| (0.135, 0.183, 0.047) | 4.7568 | 4.7567 | 6.7717 | 6.7718 |
| (0.108, 0.235, −0.038) | 4.7967 | 4.7976 | 6.8740 | 6.8709 |
| (0.178, 0.162, 0.174) | 4.6548 | 4.6546 | 6.7854 | 6.7854 |
| (0.175, 0.193, 0.148) | 4.6841 | 4.6842 | 6.7916 | 6.7916 |
| (0.135, 0.183, 0.214) | 4.6111 | 4.6108 | 6.8005 | 6.8006 |
| (0.108, 0.235, 0.129) | 4.6782 | 4.6768 | 6.8423 | 6.8436 |
| (0.178, 0.162, −0.159) | 4.8494 | 4.8494 | 6.8010 | 6.8003 |
| (0.175, 0.193, −0.185) | 4.8679 | 4.8680 | 6.8269 | 6.8242 |
| (0.135, 0.183, −0.119) | 4.8292 | 4.8292 | 6.7891 | 6.7889 |
| (0.108, 0.235, −0.205) | 4.8247 | 4.8243 | 6.8832 | 6.8804 |
| (0.345, 0.329, −0.326) | 5.0729 | 5.0728 | 7.1085 | 7.1020 |
| (0.342, 0.359, −0.352) | 5.0893 | 5.0891 | 7.0712 | 7.0783 |
| (0.301, 0.349, −0.286) | 5.0507 | 5.0502 | 7.1246 | 7.1211 |
| (0.274, 0.401, −0.371) | 5.0352 | 5.0331 | 7.0879 | 7.0481 |
| (0.345, 0.495, −0.493) | 5.0804 | 5.0803 | 6.9547 | 6.9536 |
| (0.342, −0.474, 0.481) | 5.0529 | 5.0528 | 6.9706 | 6.9769 |
| (0.301, −0.484, −0.453) | 5.0143 | 5.0140 | 7.0342 | 7.0413 |
| (0.274, −0.432, 0.462) | 4.9061 | 4.9071 | 7.1158 | 7.1384 |
| (0.345, 0.495, −0.326) | 5.0707 | 5.0708 | 7.0684 | 7.0676 |
| (0.342, −0.474, −0.352) | 5.0502 | 5.0505 | 7.0572 | 7.0635 |
| (0.301, −0.484, −0.286) | 4.9934 | 4.9953 | 7.1725 | 7.1844 |
| (0.274, −0.432, −0.371) | 4.9161 | 4.9172 | 7.1909 | 7.2140 |
| (−0.488, 0.495, 0.341) | 5.1359 | 5.1359 | 6.9540 | 6.9529 |
| (−0.491, −0.474, 0.315) | 5.1272 | 5.1272 | 6.9837 | 6.9857 |
| (0.468, −0.484, 0.381) | 5.1435 | 5.1436 | 6.9284 | 6.9274 |
| (0.441, −0.432, 0.295) | 5.0678 | 5.0686 | 7.0146 | 7.0219 |
| (−0.488, 0.495, −0.493) | 5.1753 | 5.1753 | 6.9007 | 6.9008 |
| (−0.491, −0.474, 0.481) | 5.1742 | 5.1742 | 6.9034 | 6.9029 |
| (0.468, −0.484, −0.453) | 5.1665 | 5.1664 | 6.9101 | 6.9112 |
| (0.441, −0.432, 0.462) | 5.1259 | 5.1248 | 6.9322 | 6.9367 |

Over all the bands, weighted by how near each level is to its edge, the root mean square miss is 2.4 meV. The series doesn't overshoot the calculated edges.

### Valleys and band edges

A valley is a minimum of a band's distance from the gap. Minima with a barrier of under 15 meV between them count as one valley, which is placed at a point of symmetry if it holds one, and its depth is that of its lowest point. These lie within 0.3 eV of their edge. Copies are those that symmetry makes, less any that are joined in that way, and more copies or bands hold more carriers at the same energy.

| Carriers | k | Depth (eV) | Copies | Bands |
| --- | --- | --- | --- | --- |
| holes | (0.5, 0.5, 0.5) | 0.000 | 1 | 1 |
| electrons | (0, 0, 0) | 0.000 | 1 | 1 |
| electrons | (0.3, 0.3, 0.375) | 0.299 | 2 | 1 |

The highest valence band is 0.82 eV wide among the calculated points, and the lowest conduction band 0.91 eV.

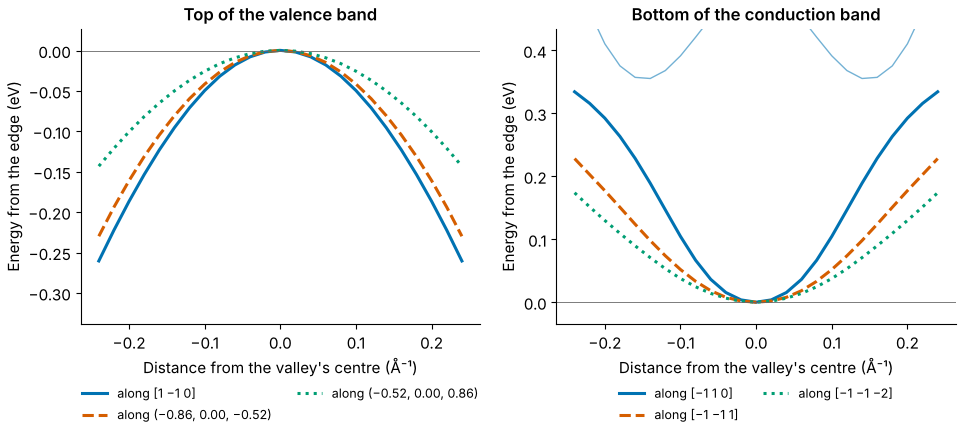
The interpolated bands of KRbNb3TlO9 (S1518) near each edge, in r²SCAN, along the three principal axes of that side's conductivity. Thick lines are the band at the edge, and thin ones any of the next three that come into view. The two panels have their own scales.

The band at the holes' edge, in eV from that edge, through k = (0.5, 0.5, 0.5):

| Distance (Å⁻¹) | Along [1 −1 0] | Along (−0.86, 0.00, −0.52) | Along (−0.52, 0.00, 0.86) |
| --- | --- | --- | --- |
| −0.24 | −0.2604 | −0.2298 | −0.1431 |
| −0.22 | −0.2223 | −0.1938 | −0.1210 |
| −0.20 | −0.1866 | −0.1610 | −0.1005 |
| −0.18 | −0.1535 | −0.1312 | −0.0817 |
| −0.16 | −0.1230 | −0.1045 | −0.0649 |
| −0.14 | −0.0954 | −0.0806 | −0.0499 |
| −0.12 | −0.0708 | −0.0595 | −0.0368 |
| −0.10 | −0.0495 | −0.0415 | −0.0256 |
| −0.08 | −0.0317 | −0.0265 | −0.0162 |
| −0.06 | −0.0178 | −0.0147 | −0.0090 |
| −0.04 | −0.0078 | −0.0064 | −0.0038 |
| −0.02 | −0.0018 | −0.0014 | −0.0008 |
| 0.00 | 0.0002 | 0.0002 | 0.0002 |
| 0.02 | −0.0018 | −0.0014 | −0.0008 |
| 0.04 | −0.0078 | −0.0064 | −0.0038 |
| 0.06 | −0.0178 | −0.0147 | −0.0090 |
| 0.08 | −0.0317 | −0.0265 | −0.0162 |
| 0.10 | −0.0495 | −0.0415 | −0.0256 |
| 0.12 | −0.0708 | −0.0595 | −0.0368 |
| 0.14 | −0.0954 | −0.0806 | −0.0499 |
| 0.16 | −0.1230 | −0.1045 | −0.0649 |
| 0.18 | −0.1535 | −0.1312 | −0.0817 |
| 0.20 | −0.1866 | −0.1610 | −0.1005 |
| 0.22 | −0.2223 | −0.1938 | −0.1210 |
| 0.24 | −0.2604 | −0.2298 | −0.1431 |

Its rise is its mean move away from the gap at ±0.04 Å⁻¹, and a parabola has m/mₑ = 3.81 eV Å² × k² over that rise. These masses are the fitted series' at this one point, and the next section's average over all the warm carriers.

| Along | Rise (meV) | Mass (mₑ) |
| --- | --- | --- |
| [1 −1 0] | 8.00 | 0.76 |
| (−0.86, 0.00, −0.52) | 6.60 | 0.92 |
| (−0.52, 0.00, 0.86) | 4.00 | 1.5 |

The band at the electrons' edge, in eV from that edge, through k = (0, 0, 0):

| Distance (Å⁻¹) | Along [−1 1 0] | Along [−1 −1 1] | Along [−1 −1 −2] |
| --- | --- | --- | --- |
| −0.24 | 0.3342 | 0.2281 | 0.1738 |
| −0.22 | 0.3157 | 0.2026 | 0.1513 |
| −0.20 | 0.2923 | 0.1771 | 0.1298 |
| −0.18 | 0.2632 | 0.1507 | 0.1093 |
| −0.16 | 0.2285 | 0.1239 | 0.0896 |
| −0.14 | 0.1890 | 0.0979 | 0.0708 |
| −0.12 | 0.1466 | 0.0737 | 0.0532 |
| −0.10 | 0.1045 | 0.0519 | 0.0376 |
| −0.08 | 0.0666 | 0.0332 | 0.0245 |
| −0.06 | 0.0363 | 0.0183 | 0.0140 |
| −0.04 | 0.0154 | 0.0078 | 0.0064 |
| −0.02 | 0.0037 | 0.0019 | 0.0016 |
| 0.00 | 0.0000 | 0.0000 | 0.0000 |
| 0.02 | 0.0037 | 0.0019 | 0.0016 |
| 0.04 | 0.0154 | 0.0078 | 0.0064 |
| 0.06 | 0.0363 | 0.0183 | 0.0140 |
| 0.08 | 0.0666 | 0.0332 | 0.0245 |
| 0.10 | 0.1045 | 0.0519 | 0.0376 |
| 0.12 | 0.1466 | 0.0737 | 0.0532 |
| 0.14 | 0.1890 | 0.0979 | 0.0708 |
| 0.16 | 0.2285 | 0.1239 | 0.0896 |
| 0.18 | 0.2632 | 0.1507 | 0.1093 |
| 0.20 | 0.2923 | 0.1771 | 0.1298 |
| 0.22 | 0.3157 | 0.2026 | 0.1513 |
| 0.24 | 0.3342 | 0.2281 | 0.1738 |

Its rises and masses are found in the same way.

| Along | Rise (meV) | Mass (mₑ) |
| --- | --- | --- |
| [−1 1 0] | 15.40 | 0.40 |
| [−1 −1 1] | 7.80 | 0.78 |
| [−1 −1 −2] | 6.40 | 0.95 |

### Effective masses

The mass that counts for conduction averages over every valley and band that the carriers occupy. With one time τ between collisions, σ = ne²τ/m, so the calculated σ/τ and n give the tensor 1/m without any knowledge of τ.

For holes at 300 K, BoltzTraP2 returned these densities and conductivities, with σ/τ in 10¹⁶ S/(m s):

| Fermi level into the band (eV) | Holes per cm³ | xx | xy | xz | yy | yz | zz |
| --- | --- | --- | --- | --- | --- | --- | --- |
| −0.200 | 1.18×10¹⁶ | 0.0309 | 0.0000 | 0.0059 | 0.0401 | 0.0000 | 0.0247 |
| −0.180 | 2.55×10¹⁶ | 0.0669 | 0.0000 | 0.0128 | 0.0869 | 0.0000 | 0.0534 |
| −0.160 | 5.52×10¹⁶ | 0.1451 | 0.0000 | 0.0278 | 0.1883 | 0.0000 | 0.1158 |
| −0.140 | 1.20×10¹⁷ | 0.3142 | 0.0000 | 0.0601 | 0.4078 | 0.0000 | 0.2508 |
| −0.120 | 2.59×10¹⁷ | 0.6799 | 0.0000 | 0.1301 | 0.8823 | 0.0000 | 0.5427 |
| −0.100 | 5.59×10¹⁷ | 1.4679 | 0.0000 | 0.2809 | 1.9048 | 0.0000 | 1.1717 |
| −0.080 | 1.20×10¹⁸ | 3.1546 | 0.0000 | 0.6039 | 4.0933 | 0.0000 | 2.5182 |
| −0.060 | 2.56×10¹⁸ | 6.7151 | 0.0000 | 1.2862 | 8.7122 | 0.0000 | 5.3611 |
| −0.040 | 5.35×10¹⁸ | 14.0246 | 0.0000 | 2.6890 | 18.1910 | 0.0000 | 11.1995 |
| −0.020 | 1.08×10¹⁹ | 28.2801 | 0.0000 | 5.4335 | 36.6640 | 0.0000 | 22.5942 |
| 0.000 | 2.07×10¹⁹ | 53.8766 | 0.0000 | 10.3906 | 69.7932 | 0.0000 | 43.0827 |
| +0.020 | 3.68×10¹⁹ | 95.0590 | 0.0000 | 18.4491 | 123.0000 | 0.0000 | 76.1281 |
| +0.040 | 6.03×10¹⁹ | 154.0440 | 0.0000 | 30.1774 | 199.0310 | 0.0000 | 123.6430 |
| +0.060 | 9.14×10¹⁹ | 230.5100 | 0.0000 | 45.7164 | 297.3400 | 0.0000 | 185.5700 |

Between those rows, the 1.0×10¹⁷ holes per cm³ of a net doping of 10¹⁷ have this σ/τ, in the same unit:

```
    0.2626     0.0000     0.0503
    0.0000     0.3408     0.0000
    0.0503     0.0000     0.2096
```

Dividing by ne²/mₑ = 0.2818, also in that unit, gives 1/m in 1/mₑ:

```
    0.932     0.000     0.178
    0.000     1.210     0.000
    0.178     0.000     0.744
```

Its principal masses are 0.83 along [−1 1 0], 0.96 along (0.86, 0.00, 0.52) and 1.6 along (−0.52, 0.00, 0.86). The conductivity mass of grains side by side is their harmonic mean, 1.04 mₑ. The Fermi level lies 0.145 eV from the edge, inside the gap, where one parabolic band of free electrons would hold 9.31×10¹⁶ per cm³. The density-of-states mass is therefore (1.00×10¹⁷/9.31×10¹⁶)^(2/3) = 1.05 mₑ.

With four different tenths of the k-points left out of the fit, though never the two at the edges, the conductivity mass is 1.040, 1.040, 1.042 and 1.041. Its largest change, 0.0022 mₑ, is taken as the error from the sampling.

For electrons at 300 K, BoltzTraP2 returned these densities and conductivities, with σ/τ in 10¹⁶ S/(m s):

| Fermi level into the band (eV) | Electrons per cm³ | xx | xy | xz | yy | yz | zz |
| --- | --- | --- | --- | --- | --- | --- | --- |
| −0.180 | 1.30×10¹⁶ | 0.0438 | 0.0000 | −0.0060 | 0.0960 | 0.0000 | 0.0364 |
| −0.160 | 2.82×10¹⁶ | 0.0949 | 0.0000 | −0.0131 | 0.2081 | 0.0000 | 0.0789 |
| −0.140 | 6.11×10¹⁶ | 0.2056 | 0.0000 | −0.0284 | 0.4508 | 0.0000 | 0.1710 |
| −0.120 | 1.32×10¹⁷ | 0.4449 | 0.0000 | −0.0614 | 0.9756 | 0.0000 | 0.3700 |
| −0.100 | 2.86×10¹⁷ | 0.9604 | 0.0000 | −0.1327 | 2.1066 | 0.0000 | 0.7988 |
| −0.080 | 6.14×10¹⁷ | 2.0637 | 0.0000 | −0.2856 | 4.5288 | 0.0000 | 1.7164 |
| −0.060 | 1.31×10¹⁸ | 4.3914 | 0.0000 | −0.6097 | 9.6474 | 0.0000 | 3.6526 |
| −0.040 | 2.74×10¹⁸ | 9.1642 | 0.0000 | −1.2805 | 20.1779 | 0.0000 | 7.6240 |
| −0.020 | 5.53×10¹⁸ | 18.4465 | 0.0000 | −2.6089 | 40.7947 | 0.0000 | 15.3554 |
| 0.000 | 1.06×10¹⁹ | 35.0131 | 0.0000 | −5.0582 | 78.0417 | 0.0000 | 29.1934 |
| +0.020 | 1.89×10¹⁹ | 61.3586 | 0.0000 | −9.1614 | 138.4510 | 0.0000 | 51.3505 |
| +0.040 | 3.11×10¹⁹ | 98.3955 | 0.0000 | −15.3723 | 225.6720 | 0.0000 | 82.9034 |
| +0.060 | 4.75×10¹⁹ | 145.2850 | 0.0000 | −24.0031 | 339.3590 | 0.0000 | 123.6420 |
| +0.080 | 6.85×10¹⁹ | 200.4710 | 0.0000 | −35.3029 | 476.4290 | 0.0000 | 172.9040 |
| +0.100 | 9.42×10¹⁹ | 262.6950 | 0.0000 | −49.5966 | 632.7840 | 0.0000 | 230.5750 |

Between those rows, the 1.0×10¹⁷ electrons per cm³ of a net doping of 10¹⁷ have this σ/τ, in the same unit:

```
    0.3365     0.0000    -0.0465
    0.0000     0.7378     0.0000
   -0.0465     0.0000     0.2798
```

Dividing by ne²/mₑ = 0.2818, also in that unit, gives 1/m in 1/mₑ:

```
    1.194     0.000    -0.165
    0.000     2.618     0.000
   -0.165     0.000     0.993
```

Its principal masses are 0.38 along [−1 1 0], 0.78 along [1 1 −1] and 1.1 along [1 1 2]. The conductivity mass of grains side by side is their harmonic mean, 0.624 mₑ. The Fermi level lies 0.127 eV from the edge, inside the gap, where one parabolic band of free electrons would hold 1.81×10¹⁷ per cm³. The density-of-states mass is therefore (1.00×10¹⁷/1.81×10¹⁷)^(2/3) = 0.673 mₑ.

With four different tenths of the k-points left out of the fit, though never the two at the edges, the conductivity mass is 0.6248, 0.6362, 0.6267 and 0.6242. Its largest change, 0.012 mₑ, is taken as the error from the sampling. BoltzTraP2's four fits and sums, for both carriers, took 9 s on 4 CPUs (AMD EPYC).

Hotter carriers reach further from the edge, where a band is no longer a parabola and other valleys begin:

| Carriers | T (K) | Lightest | Middle | Heaviest | Conductivity mass | Density-of-states mass |
| --- | --- | --- | --- | --- | --- | --- |
| holes | 300 | 0.827 | 0.962 | 1.57 | 1.04 | 1.05 |
| holes | 600 | 0.903 | 1.04 | 1.74 | 1.13 | 1.09 |
| holes | 900 | 1.00 | 1.16 | 1.99 | 1.27 | 1.14 |
| electrons | 300 | 0.382 | 0.777 | 1.11 | 0.624 | 0.673 |
| electrons | 600 | 0.455 | 0.899 | 1.37 | 0.743 | 0.755 |
| electrons | 900 | 0.588 | 1.05 | 1.58 | 0.913 | 0.910 |

### The undoped crystal

A band holds carriers as N = 2(m kT/2πħ²)^(3/2) levels at its edge would, with m the density-of-states mass above. Heat then excites nᵢ = √(N_c N_v) exp(−E_g/2kT) of each kind. The gap is 1.446 + 1.124 = 2.570 eV, with the correction from the dielectric-dependent hybrid of r²SCAN, and is kept at its value for atoms at rest. Hybrids differ in how much exact exchange they mix in, and so in the gap. In the calculation of this polymorph's optics, HSE06 widens it by 1.997 − 1.436 = 0.561 eV. That would multiply nᵢ at 300 K by exp((1.124 − 0.561) eV/2kT), which is about 54000, and shows how uncertain nᵢ is.

| T (K) | N_c (per cm³) | N_v (per cm³) | E_g/2kT | nᵢ (per cm³) | Fermi level above the valence top (eV) |
| --- | --- | --- | --- | --- | --- |
| 300 | 1.39×10¹⁹ | 2.69×10¹⁹ | 49.71 | 0.00498 | 1.294 |
| 600 | 4.65×10¹⁹ | 8.06×10¹⁹ | 24.85 | 9.83×10⁸ | 1.299 |
| 900 | 1.13×10²⁰ | 1.59×10²⁰ | 16.57 | 8.53×10¹² | 1.298 |

### The Hall effect

With one kind of carrier alone, a Hall measurement gives n/r in place of the carriers' density n. With one time between collisions, the factor r is 1 for a single parabolic band, and departs from it where bands are warped or where light and heavy carriers conduct together. The sums were taken on a mesh of 75×75×55. For each carrier, S is the sum of v²(−∂f/∂E) along an axis, in 1/mₑ, and A is that of the slopes times the band's curvature in the plane of two axes, in 1/mₑ². For a field along axis 3, r₃ = A₁₂/(S₁S₂), and likewise for the others. None is given where the carriers would have to move along an axis with a mass over 3, since they would hop. A time that changes with energy would raise r. The fit and these sums took 4 s on 16 CPUs (AMD EPYC).

For holes, axes 1, 2 and 3 lie along [1 −1 0], (0.86, 0.00, 0.52) and (−0.52, 0.00, 0.86).

| T (K) | Per cm³ | S₁ | S₂ | S₃ | A₂₃ | A₁₃ | A₁₂ | r₁ | r₂ | r₃ |
| --- | --- | --- | --- | --- | --- | --- | --- | --- | --- | --- |
| 300 | 10¹⁷ | 1.210 | 1.040 | 0.6368 | 0.6631 | 0.7710 | 1.259 | 1.00 | 1.00 | 1.00 |
| 300 | 10¹⁹ | 1.203 | 1.036 | 0.6338 | 0.6573 | 0.7631 | 1.248 | 1.00 | 1.00 | 1.00 |
| 300 | 10²⁰ | 1.149 | 1.002 | 0.6072 | 0.6081 | 0.6976 | 1.152 | 1.00 | 1.00 | 1.00 |
| 600 | 10¹⁷ | 1.108 | 0.9620 | 0.5762 | 0.5548 | 0.6453 | 1.075 | 1.00 | 1.01 | 1.01 |
| 600 | 10¹⁹ | 1.104 | 0.9588 | 0.5737 | 0.5504 | 0.6402 | 1.068 | 1.00 | 1.01 | 1.01 |
| 600 | 10²⁰ | 1.068 | 0.9303 | 0.5515 | 0.5111 | 0.5962 | 1.004 | 1.00 | 1.01 | 1.01 |
| 900 | 10¹⁷ | 0.9978 | 0.8588 | 0.5013 | 0.4292 | 0.5214 | 0.8865 | 1.00 | 1.04 | 1.03 |
| 900 | 10¹⁹ | 0.9946 | 0.8559 | 0.4992 | 0.4256 | 0.5177 | 0.8809 | 1.00 | 1.04 | 1.03 |
| 900 | 10²⁰ | 0.9666 | 0.8299 | 0.4801 | 0.3932 | 0.4853 | 0.8320 | 0.99 | 1.05 | 1.04 |

For electrons, axes 1, 2 and 3 lie along [1 −1 0], [1 1 −1] and [1 1 2].

| T (K) | Per cm³ | S₁ | S₂ | S₃ | A₂₃ | A₁₃ | A₁₂ | r₁ | r₂ | r₃ |
| --- | --- | --- | --- | --- | --- | --- | --- | --- | --- | --- |
| 300 | 10¹⁷ | 2.616 | 1.287 | 0.9005 | 1.108 | 2.370 | 3.382 | 0.96 | 1.01 | 1.00 |
| 300 | 10¹⁹ | 2.610 | 1.270 | 0.8800 | 1.056 | 2.314 | 3.333 | 0.94 | 1.01 | 1.01 |
| 300 | 10²⁰ | 2.365 | 1.112 | 0.7310 | 0.6201 | 1.759 | 2.652 | 0.76 | 1.02 | 1.01 |
| 600 | 10¹⁷ | 2.196 | 1.106 | 0.7385 | 0.5810 | 1.697 | 2.522 | 0.71 | 1.05 | 1.04 |
| 600 | 10¹⁹ | 2.169 | 1.095 | 0.7285 | 0.5482 | 1.655 | 2.468 | 0.69 | 1.05 | 1.04 |
| 600 | 10²⁰ | 1.935 | 1.012 | 0.6597 | 0.3070 | 1.338 | 2.042 | 0.46 | 1.05 | 1.04 |
| 900 | 10¹⁷ | 1.701 | 0.9412 | 0.6444 | 0.2157 | 1.162 | 1.728 | 0.36 | 1.06 | 1.08 |
| 900 | 10¹⁹ | 1.686 | 0.9359 | 0.6409 | 0.2028 | 1.144 | 1.702 | 0.34 | 1.06 | 1.08 |
| 900 | 10²⁰ | 1.562 | 0.8954 | 0.6160 | 0.1067 | 1.007 | 1.501 | 0.19 | 1.05 | 1.07 |

### Limits

A mass's error bar is its largest change when a tenth of the k-points is left out of the fit. That covers the sampling alone, and not the functional or the model. Spin–orbit coupling is left out of S1518, though heavy elements make up much of a band edge in the run that relaxed the cell, so that side's mass is uncertain. No Boltzmann mobility is given. It would need the static permittivity and the elastic constants of this cell from DFT. Whether the crystal can be doped is a question for its defects.

## Thermoelectric transport in KRbNb3TlO9 (S1518)

The bands are VASP's, in r²SCAN, with a Hubbard U where the polymorph has one.

The values are those of state S1518, which stands for the polymorph. The bands, and any rates of scattering, are those of the calculation of the carriers.

### From the bands alone

The Seebeck coefficient S is the mean entropy that a carrier takes with it, over its charge. It depends on how the time between collisions changes with energy, and not on its size, so with few carriers, all of one kind, the bands nearly settle it. Rigid bands are filled to each doping. Two simple models show how much it hangs on the scattering: one time for all carriers, and a rate in proportion to the density of states, as sound waves give. σ/τ is the conductivity for each second of that one time. A mean S is tr(σS)/tr σ, in which each direction counts by its conductivity, so off-diagonal terms can put it outside the three entries shown. The second model's rate can turn the sign of S, which is that model's doing and no prediction. Where heat excites about as many carriers as the doping gives, electrons and holes cancel in S, which then hangs on the gap and on the ratio of their times.

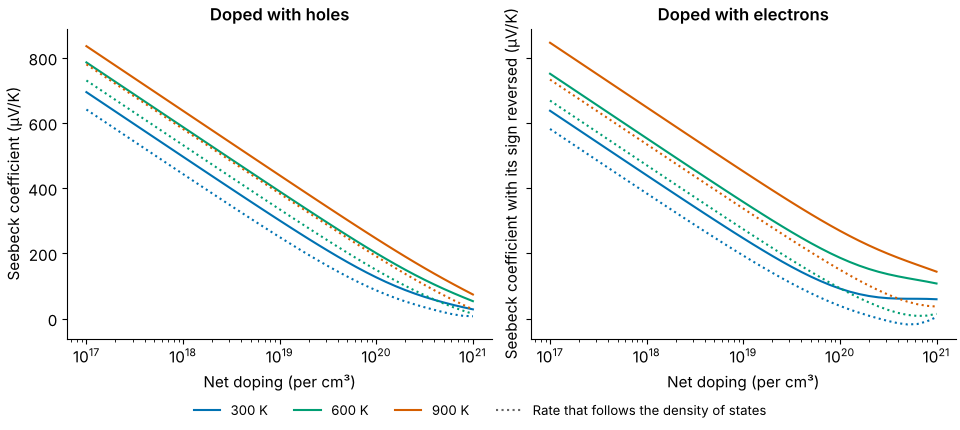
The Seebeck coefficient of KRbNb3TlO9 (S1518) from its bands alone, for grains side by side. Solid lines give every carrier the same time between collisions, and dotted ones a rate of scattering in proportion to the density of states.

With holes, BoltzTraP2's sums give the following, with S in μV/K:

| T (K) | Net doping per cm³ | Fermi level into the band (eV) | S xx | S yy | S zz | Mean S | Mean S in the second model | σ/τ (S/(m s)) |
| --- | --- | --- | --- | --- | --- | --- | --- | --- |
| 300 | 10¹⁷ | −0.145 | +695 | +694 | +696 | +695 | +641 | 2.71×10¹⁵ |
| 300 | 3×10¹⁷ | −0.116 | +600 | +599 | +601 | +600 | +547 | 8.13×10¹⁵ |
| 300 | 10¹⁸ | −0.085 | +497 | +496 | +498 | +497 | +444 | 2.71×10¹⁶ |
| 300 | 3×10¹⁸ | −0.056 | +402 | +402 | +404 | +403 | +350 | 8.12×10¹⁶ |
| 300 | 10¹⁹ | −0.022 | +301 | +300 | +302 | +301 | +250 | 2.70×10¹⁷ |
| 300 | 3×10¹⁹ | +0.013 | +212 | +212 | +213 | +212 | +165 | 8.02×10¹⁷ |
| 300 | 10²⁰ | +0.065 | +126 | +126 | +127 | +127 | +87 | 2.59×10¹⁸ |
| 300 | 3×10²⁰ | +0.144 | +69 | +70 | +67 | +69 | +37 | 7.20×10¹⁸ |
| 300 | 10²¹ | +0.295 | +31 | +34 | +15 | +29 | +7 | 1.86×10¹⁹ |
| 600 | 10¹⁷ | −0.346 | +786 | +787 | +783 | +786 | +731 | 2.49×10¹⁵ |
| 600 | 3×10¹⁷ | −0.289 | +692 | +693 | +688 | +691 | +636 | 7.46×10¹⁵ |
| 600 | 10¹⁸ | −0.227 | +588 | +589 | +585 | +588 | +532 | 2.48×10¹⁶ |
| 600 | 3×10¹⁸ | −0.169 | +493 | +495 | +490 | +493 | +438 | 7.45×10¹⁶ |
| 600 | 10¹⁹ | −0.106 | +390 | +392 | +387 | +390 | +335 | 2.48×10¹⁷ |
| 600 | 3×10¹⁹ | −0.045 | +298 | +299 | +294 | +298 | +244 | 7.37×10¹⁷ |
| 600 | 10²⁰ | +0.032 | +201 | +203 | +196 | +201 | +149 | 2.40×10¹⁸ |
| 600 | 3×10²⁰ | +0.125 | +124 | +126 | +114 | +123 | +75 | 6.69×10¹⁸ |
| 600 | 10²¹ | +0.284 | +53 | +59 | +44 | +54 | +15 | 1.74×10¹⁹ |
| 900 | 10¹⁷ | −0.572 | +836 | +839 | +830 | +836 | +780 | 2.21×10¹⁵ |
| 900 | 3×10¹⁷ | −0.486 | +741 | +744 | +735 | +741 | +685 | 6.64×10¹⁵ |
| 900 | 10¹⁸ | −0.393 | +638 | +640 | +631 | +638 | +582 | 2.21×10¹⁶ |
| 900 | 3×10¹⁸ | −0.307 | +543 | +546 | +537 | +543 | +487 | 6.64×10¹⁶ |
| 900 | 10¹⁹ | −0.213 | +440 | +442 | +433 | +440 | +384 | 2.21×10¹⁷ |
| 900 | 3×10¹⁹ | −0.125 | +346 | +349 | +340 | +346 | +291 | 6.58×10¹⁷ |
| 900 | 10²⁰ | −0.021 | +246 | +249 | +239 | +245 | +191 | 2.14×10¹⁸ |
| 900 | 3×10²⁰ | +0.092 | +159 | +163 | +151 | +159 | +107 | 5.98×10¹⁸ |
| 900 | 10²¹ | +0.264 | +72 | +76 | +73 | +74 | +28 | 1.57×10¹⁹ |

With four different tenths of the k-points left out of the fit, the mean S at 300 K and 10¹⁹ holes per cm³ is +301.2, +301.1, +301.8 and +300.9.

With electrons, BoltzTraP2's sums give the following, with S in μV/K:

| T (K) | Net doping per cm³ | Fermi level into the band (eV) | S xx | S yy | S zz | Mean S | Mean S in the second model | σ/τ (S/(m s)) |
| --- | --- | --- | --- | --- | --- | --- | --- | --- |
| 300 | 10¹⁷ | −0.127 | −632 | −641 | −635 | −638 | −582 | 4.51×10¹⁵ |
| 300 | 3×10¹⁷ | −0.099 | −537 | −546 | −541 | −543 | −487 | 1.35×10¹⁶ |
| 300 | 10¹⁸ | −0.067 | −434 | −443 | −437 | −440 | −384 | 4.51×10¹⁶ |
| 300 | 3×10¹⁸ | −0.038 | −340 | −349 | −344 | −346 | −291 | 1.35×10¹⁷ |
| 300 | 10¹⁹ | −0.002 | −240 | −249 | −245 | −247 | −193 | 4.47×10¹⁷ |
| 300 | 3×10¹⁹ | +0.038 | −157 | −165 | −163 | −163 | −112 | 1.31×10¹⁸ |
| 300 | 10²⁰ | +0.104 | −89 | −91 | −99 | −92 | −39 | 3.95×10¹⁸ |
| 300 | 3×10²⁰ | +0.192 | −69 | −53 | −77 | −63 | +5 | 9.44×10¹⁸ |
| 300 | 10²¹ | +0.302 | −70 | −53 | −66 | −60 | −5 | 2.31×10¹⁹ |
| 600 | 10¹⁷ | −0.318 | −752 | −745 | −764 | −751 | −669 | 3.79×10¹⁵ |
| 600 | 3×10¹⁷ | −0.261 | −657 | −651 | −669 | −657 | −574 | 1.14×10¹⁶ |
| 600 | 10¹⁸ | −0.198 | −554 | −547 | −566 | −553 | −471 | 3.79×10¹⁶ |
| 600 | 3×10¹⁸ | −0.141 | −460 | −453 | −472 | −459 | −377 | 1.13×10¹⁷ |
| 600 | 10¹⁹ | −0.076 | −359 | −351 | −371 | −358 | −274 | 3.75×10¹⁷ |
| 600 | 3×10¹⁹ | −0.013 | −272 | −262 | −284 | −270 | −184 | 1.10×10¹⁸ |
| 600 | 10²⁰ | +0.067 | −193 | −176 | −205 | −187 | −93 | 3.39×10¹⁸ |
| 600 | 3×10²⁰ | +0.159 | −152 | −123 | −157 | −138 | −29 | 8.66×10¹⁸ |
| 600 | 10²¹ | +0.283 | −122 | −98 | −118 | −108 | −15 | 2.32×10¹⁹ |
| 900 | 10¹⁷ | −0.545 | −859 | −833 | −867 | −846 | −733 | 3.09×10¹⁵ |
| 900 | 3×10¹⁷ | −0.460 | −764 | −738 | −772 | −752 | −639 | 9.26×10¹⁵ |
| 900 | 10¹⁸ | −0.367 | −661 | −635 | −669 | −648 | −535 | 3.09×10¹⁶ |
| 900 | 3×10¹⁸ | −0.281 | −567 | −540 | −575 | −554 | −441 | 9.24×10¹⁶ |
| 900 | 10¹⁹ | −0.187 | −464 | −438 | −472 | −452 | −338 | 3.07×10¹⁷ |
| 900 | 3×10¹⁹ | −0.098 | −374 | −347 | −382 | −361 | −246 | 9.06×10¹⁷ |
| 900 | 10²⁰ | +0.005 | −284 | −254 | −290 | −270 | −150 | 2.89×10¹⁸ |
| 900 | 3×10²⁰ | +0.112 | −219 | −187 | −220 | −202 | −77 | 7.88×10¹⁸ |
| 900 | 10²¹ | +0.253 | −157 | −135 | −153 | −144 | −37 | 2.26×10¹⁹ |

With four different tenths of the k-points left out of the fit, the mean S at 300 K and 10¹⁹ electrons per cm³ is −246.2, −246.9, −246.8 and −246.7.

### Limits

The error bar on a Seebeck coefficient from the bands alone is its largest change when a tenth of the k-points is left out of the fit. That covers the sampling alone, and not the functional or the model. Spin–orbit coupling is left out of S1518, though heavy elements make up much of a band edge in the run that relaxed the cell, so that side's mass is uncertain. No power factor is given. It would need the static permittivity and the elastic constants of this cell from DFT. The bands are taken as rigid, and as they are at 0 K. Whether the crystal can be doped so far, or survives these temperatures, isn't decided here.
